# Simulated properties of TaTi4NbVPS16Cl4, polymorph F2

The nominal charges in TaTi4NbVPS16Cl4 are Ta +5, Ti +4, Nb +5, V +5, P +5, S -2 and Cl -1. A structure search gave the polymorphs and their orderings their names. “The learned potential” is the interatomic potential of that search. Our DFT code, like VASP, is a plane-wave DFT code. r²SCAN+EpsX is a hybrid whose share of exact exchange is set by the crystal's calculated ε∞. These logs supplement a report on the compound, whose other calculations supply the inputs that aren't derived here.

F2-1, one ordering of polymorph F2, as relaxed in r²SCAN+rVV10 with no U, in fractional coordinates:
P1; a 9.568, b 10.824, c 12.211, α 108.2, β 97.6, γ 106.7
Ta 0.725 0.014 0.637
Ta 0.228 0.508 0.135
Ti 0.979 0.259 0.884
Ti 0.595 0.028 0.915
Ti 0.643 0.377 0.745
Ti 0.375 0.806 0.693
Ti 0.480 0.761 0.386
Ti 0.393 0.127 0.495
Ti 0.094 0.526 0.416
Ti 0.872 0.305 0.195
Nb 0.906 0.637 0.005
Nb 0.134 0.865 0.233
V 0.773 0.343 0.448
V 0.278 0.842 0.944
P 0.969 0.598 0.724
P 0.467 0.095 0.222
S 0.974 0.029 0.753
S 0.403 0.358 0.624
S 0.702 0.188 0.815
S 0.674 0.204 0.567
S 0.993 0.172 0.674
S 0.383 0.216 0.705
S 0.635 0.859 0.758
S 0.999 0.780 0.873
S 0.725 0.781 0.503
S 0.655 0.609 0.875
S 0.447 0.933 0.560
S 0.916 0.454 0.818
S 0.741 0.922 0.424
S 0.632 0.470 0.957
S 0.346 0.996 0.834
S 0.746 0.529 0.621
S 0.475 0.528 0.255
S 0.886 0.860 0.133
S 0.200 0.683 0.312
S 0.185 0.699 0.062
S 0.493 0.670 0.175
S 0.870 0.718 0.211
S 0.134 0.358 0.259
S 0.493 0.275 0.368
S 0.223 0.275 0.003
S 0.153 0.106 0.373
S 0.951 0.434 0.063
S 0.418 0.956 0.320
S 0.243 0.416 0.922
S 0.129 0.966 0.454
S 0.845 0.495 0.336
S 0.241 0.022 0.116
Cl 0.877 0.107 0.014
Cl 0.800 0.148 0.292
Cl 0.614 0.242 0.078
Cl 0.041 0.387 0.531
Cl 0.377 0.606 0.513
Cl 0.305 0.647 0.789
Cl 0.114 0.741 0.576
Cl 0.544 0.888 0.029
Ta has 8 S at 2.48–2.61 Å; Ti has 6 or 8 S/Cl at 2.34–2.70 Å; Nb has 8 S at 2.50–2.63 Å; V has 6 S/Cl at 2.45–2.52 Å; P has 3 S at 2.11–2.19 Å; S–S contacts of 2.02–2.04 Å; Ti–Ti contacts of 3.01 Å; Nb–Nb contacts of 3.10 Å.
By those neighbours, no two Ta share an anion; the Ti polyhedra share corners, edges and faces with one another and form chains; the Nb polyhedra share faces with one another and form isolated groups; no two V share an anion; no two P share an anion. All the bonds between cations and anions together form sheets.

F2-7, an ordering of polymorph F2, as partly relaxed in r²SCAN+rVV10 with no U, in fractional coordinates:
P1; a 9.557, b 10.829, c 12.215, α 108.1, β 97.5, γ 106.7
Ta 0.727 0.014 0.638
Ta 0.394 0.125 0.495
Ti 0.977 0.256 0.883
Ti 0.594 0.029 0.916
Ti 0.644 0.379 0.747
Ti 0.371 0.806 0.695
Ti 0.483 0.760 0.387
Ti 0.095 0.527 0.414
Ti 0.230 0.509 0.135
Ti 0.875 0.307 0.194
Nb 0.906 0.635 0.006
Nb 0.136 0.865 0.236
V 0.773 0.345 0.449
V 0.275 0.843 0.946
P 0.967 0.599 0.725
P 0.464 0.097 0.219
S 0.975 0.028 0.752
S 0.399 0.358 0.627
S 0.701 0.187 0.815
S 0.676 0.205 0.567
S 0.994 0.170 0.673
S 0.383 0.216 0.707
S 0.634 0.861 0.758
S 0.996 0.780 0.874
S 0.728 0.781 0.504
S 0.654 0.609 0.878
S 0.449 0.934 0.561
S 0.916 0.454 0.818
S 0.743 0.923 0.424
S 0.631 0.468 0.958
S 0.344 0.996 0.835
S 0.744 0.529 0.622
S 0.471 0.527 0.255
S 0.887 0.858 0.134
S 0.202 0.682 0.311
S 0.184 0.700 0.063
S 0.493 0.669 0.176
S 0.871 0.717 0.212
S 0.132 0.355 0.261
S 0.490 0.274 0.371
S 0.221 0.278 0.006
S 0.148 0.105 0.375
S 0.954 0.435 0.064
S 0.421 0.955 0.317
S 0.241 0.417 0.923
S 0.129 0.964 0.457
S 0.845 0.496 0.335
S 0.239 0.023 0.117
Cl 0.875 0.105 0.014
Cl 0.797 0.149 0.291
Cl 0.613 0.243 0.077
Cl 0.041 0.390 0.532
Cl 0.378 0.608 0.515
Cl 0.304 0.648 0.791
Cl 0.114 0.743 0.578
Cl 0.542 0.889 0.030
Ta has 8 S at 2.47–2.62 Å; Ti has 6 or 8 S/Cl at 2.33–2.71 Å; Nb has 8 S at 2.48–2.64 Å; V has 6 S/Cl at 2.45–2.55 Å; P has 3 S at 2.12–2.21 Å; S–S contacts of 2.03–2.05 Å; Ti–Ti contacts of 2.99–3.02 Å.
By those neighbours, the Ta polyhedra share edges with one another and form isolated groups; the Ti polyhedra share corners, edges and faces with one another and form chains; the Nb polyhedra share faces with one another and form isolated groups; no two V share an anion; no two P share an anion. All the bonds between cations and anions together form sheets.

A calculation below may use another cell or other axes, or relax the structure again.

## Magnetism of TaTi4NbVPS16Cl4, polymorph F2

These runs look for the magnetic ground state. They fix a Hubbard U, try several fillings of the open shells, and go on to compare spin orders where there are any to compare.

Starting structure, polymorph F2 (state F2-1), as r²SCAN+rVV10 relaxed it
atoms  volume (Å³ an atom)
56     19.926

Our DFT code, linear response in r²SCAN+U, polymorph F2, in a first state, with U in = Ti 4.0 eV, V 4.0 eV, cell repeated 1×1×1
Crystal: 56 atoms, lattice volume = 1115.858 Å³
Ti (atom 42 and its equivalents): n₀ = 2.6279, χ₀ = -0.4588 eV⁻¹, χ = -0.1603 eV⁻¹, U = 4.057 eV
Ti (atom 43 and its equivalents): n₀ = 2.4242, χ₀ = -0.5467 eV⁻¹, χ = -0.1582 eV⁻¹, U = 4.455 eV
Ti (atom 44 and its equivalents): n₀ = 2.5585, χ₀ = -0.6898 eV⁻¹, χ = -0.1682 eV⁻¹, U = 4.497 eV
Ti (atom 45 and its equivalents): n₀ = 2.4258, χ₀ = -0.5402 eV⁻¹, χ = -0.1578 eV⁻¹, U = 4.446 eV
Ti (atom 46 and its equivalents): n₀ = 2.6294, χ₀ = -0.4515 eV⁻¹, χ = -0.1601 eV⁻¹, U = 4.031 eV
Ti (atom 47 and its equivalents): n₀ = 2.5586, χ₀ = -0.6893 eV⁻¹, χ = -0.1681 eV⁻¹, U = 4.497 eV
Ti (atom 48 and its equivalents): n₀ = 2.4447, χ₀ = -0.3562 eV⁻¹, χ = -0.1480 eV⁻¹, U = 3.937 eV
Ti (atom 49 and its equivalents): n₀ = 2.4778, χ₀ = -0.3473 eV⁻¹, χ = -0.1491 eV⁻¹, U = 3.818 eV
V (atom 50 and its equivalents): n₀ = 3.6305, χ₀ = -0.1724 eV⁻¹, χ = -0.0980 eV⁻¹, U = 4.394 eV
V (atom 51 and its equivalents): n₀ = 3.6381, χ₀ = -0.1904 eV⁻¹, χ = -0.1022 eV⁻¹, U = 4.510 eV

Our DFT code, linear response in r²SCAN+U, polymorph F2, in the lowest state of the search below, with U in = Ti 4.22 eV, V 4.45 eV, cell repeated 1×1×1
Crystal: 56 atoms, lattice volume = 1115.858 Å³
Ti (atom 42 and its equivalents): n₀ = 2.6173, χ₀ = -0.4510 eV⁻¹, χ = -0.1599 eV⁻¹, U = 4.037 eV
Ti (atom 43 and its equivalents): n₀ = 2.4147, χ₀ = -0.5328 eV⁻¹, χ = -0.1572 eV⁻¹, U = 4.449 eV
Ti (atom 44 and its equivalents): n₀ = 2.5496, χ₀ = -0.6870 eV⁻¹, χ = -0.1680 eV⁻¹, U = 4.497 eV
Ti (atom 45 and its equivalents): n₀ = 2.4159, χ₀ = -0.5286 eV⁻¹, χ = -0.1571 eV⁻¹, U = 4.440 eV
Ti (atom 46 and its equivalents): n₀ = 2.6188, χ₀ = -0.4443 eV⁻¹, χ = -0.1597 eV⁻¹, U = 4.012 eV
Ti (atom 47 and its equivalents): n₀ = 2.5496, χ₀ = -0.6865 eV⁻¹, χ = -0.1679 eV⁻¹, U = 4.497 eV
Ti (atom 48 and its equivalents): n₀ = 2.4335, χ₀ = -0.3487 eV⁻¹, χ = -0.1472 eV⁻¹, U = 3.917 eV
Ti (atom 49 and its equivalents): n₀ = 2.4649, χ₀ = -0.3414 eV⁻¹, χ = -0.1482 eV⁻¹, U = 3.808 eV
V (atom 50 and its equivalents): n₀ = 3.6161, χ₀ = -0.1618 eV⁻¹, χ = -0.0952 eV⁻¹, U = 4.317 eV
V (atom 51 and its equivalents): n₀ = 3.6246, χ₀ = -0.1774 eV⁻¹, χ = -0.0992 eV⁻¹, U = 4.431 eV

U by element, polymorph F2. The U used comes from the state before the last search, as the mean over that element's sites, and the last column is how far it moves when recalculated in that search's lowest state
element  U used (eV)  from             change (eV)
Ti       4.22         linear response  -0.01
V        4.45         linear response  -0.08

Occupation-matrix control in r²SCAN+U, polymorph F2, Ti with 1 electrons on four of the cell's eight Ti ions, over which the whole cell's energy is shared, while the others start as they last ended: 5 of 5 starts converged (the shell has 5 high-spin fillings), and the lowest 5 are listed. Heights are counted from the state that the search began with, which lies below them all
start            above lowest (eV an ion)  gap (eV)  moments (μB)
↑ xz, ↓ none     0.0076                    0.41      S |m| 0.00 to 0.11 Ti |m| 0.06 to 0.89 V +2.45,+2.43 Nb -0.28,-0.27
↑ z2, ↓ none     0.0087                    0.43      S |m| 0.00 to 0.11 Ti |m| 0.06 to 0.89 V +2.45,+2.43 Nb -0.28,-0.27
↑ xy, ↓ none     0.0145                    0.42      S |m| 0.00 to 0.11 Ti |m| 0.05 to 0.90 V +2.45,+2.44 Nb +0.31,+0.30
↑ yz, ↓ none     0.0491                    0.27      Ti |m| 0.06 to 0.88 V +2.45,+2.45 Nb -0.25,-0.27
↑ x2-y2, ↓ none  0.0546                    0.27      Ti |m| 0.06 to 0.87 V +2.45,+2.45 Nb -0.26,-0.27

Occupation-matrix control in r²SCAN+U, polymorph F2, Ti with 0 electrons on four of the cell's eight Ti ions, over which the whole cell's energy is shared, while the others start as they last ended: 1 of 1 starts converged (the shell has 1 high-spin filling), and the lowest 1 are listed. Heights are counted from the state that the search began with, which lies below them all
start           above lowest (eV an ion)  gap (eV)  moments (μB)
↑ none, ↓ none  0.0076                    0.41      S |m| 0.00 to 0.11 Ti |m| 0.04 to 0.90 V +2.45,+2.44 Nb +0.31,+0.30

Occupation-matrix control in r²SCAN+U, polymorph F2, V with 0 electrons: 1 of 1 starts converged (the shell has 1 high-spin filling), and the lowest 1 are listed. Heights are counted from the state that the search began with, which lies below them all
start           above lowest (eV an ion)  gap (eV)  moments (μB)
↑ none, ↓ none  0.5180                    0.43      Ti |m| 0.00 to 0.89 V +0.09,+2.45 Nb -0.27,-0.27

U-ramping in r²SCAN+U, polymorph F2
share of U  E (eV)        gap (eV)
0           -94123.03851  0.0
0.1         -94119.45364  0.0
0.2         -94115.9345   0.0
0.4         -94109.31684  0.496
0.6         -94102.94945  0.519
0.8         -94096.83484  0.278
1           -94091.26851  0.418

The routes to the ground state at that U, polymorph F2. Each is named for its start, which the run is free to leave. The fillings tried have the nominal charge's count of electrons, or one within an electron of it. Where none of them beat the state that the search began with, an element's lowest filling is that state's
route                          E (eV)        gap (eV)  moments (μB)
lowest of all                  -94091.29241  0.415     S |m| 0.00 to 0.11 Ti +0.90,+0.58,+0.05,+0.59,-0.90,+0.04,+0.80,+0.88 V +2.45,+2.44 Nb +0.30,+0.30
each element's lowest filling  -94091.2621   0.413     S |m| 0.00 to 0.11 Ti +0.90,+0.58,+0.04,+0.59,+0.90,+0.05,+0.80,+0.88 V +2.45,+2.44 Nb +0.31,+0.30
Our code's search              -94091.26214  0.417     S |m| 0.00 to 0.11 Ti +0.90,+0.58,+0.05,+0.59,+0.90,+0.05,+0.80,+0.88 V +2.45,+2.44 Nb +0.31,+0.30
U-ramping                      -94091.26851  0.418     S |m| 0.00 to 0.11 Ti -0.89,+0.58,+0.03,+0.58,-0.89,+0.04,+0.80,+0.88 V +2.45,+2.44 Nb +0.30,+0.30

Unlike fillings after relaxation of the cell and atoms in r²SCAN+U+D4, polymorph F2. The spin orders are calculated on filling 1
state      atoms  volume (Å³ an atom)  space group  E (eV)        gap (eV)  moments (μB)
filling 1  56     21.123               P1           -94099.53996  0.683     Ti +1.00,+0.07,+0.14,+0.85,+1.00,+0.14,+0.87,+0.89 V +2.55,+2.56 Nb +0.32,+0.32
filling 2  56     21.124               P1           -94099.54245  0.69      Ti +1.00,+0.85,+0.15,+0.07,+1.00,+0.16,+0.89,+0.87 V +2.55,+2.56 Nb +0.32,+0.32
filling 3  56     21.041               P1           -94098.72649  0.693     Ti +0.99,+0.87,-0.04,+0.89,+0.99,-0.06,+0.87,+0.87 V +0.06,+2.55 Nb -0.30,-0.30

The same in HSE06+D4, polymorph F2
state      E (eV)        gap (eV)  moments (μB)
filling 2  -93898.83275  0.0       Ti +0.81,+0.76,+0.02,+0.12,+0.80,+0.02,+0.83,+0.82 V +2.48,+2.48
filling 1  -93898.84139  0.0       Ti +0.81,+0.12,+0.02,+0.76,+0.81,+0.02,+0.82,+0.83 V +2.48,+2.48
filling 3  -93898.46841  0.87      Ti +0.81,+0.81,+0.00,+0.84,+0.81,+0.00,+0.81,+0.81 V +0.03,+2.47 Nb -0.29,-0.30

The primitive cell to which the supercells and wavevectors below refer, and its spins, polymorph F2
a =   9.6670   0.1631   0.0070  (Å; length 9.668)
b =  -2.9830  10.4703   0.0021  (Å; length 10.887)
c =  -1.6802  -4.5256  11.6274  (Å; length 12.590)
element  fractional position   moment (μB)
Ti       0.9859 0.2564 0.8840  +1.00
Ti       0.3673 0.7962 0.6789  +0.85
Ti       0.4858 0.7546 0.3851  +1.00
Ti       0.1032 0.5349 0.4195  +0.88
Ti       0.8691 0.2993 0.1838  +0.89
V        0.7679 0.3430 0.4513  +2.55
V        0.2704 0.8441 0.9497  +2.56
smaller moments, which no order below turns over: Ti +0.14, Ti +0.14
The search's lowest state had opposed moments. At least one of them, on Ti, is too small in this relaxed state to count among these spins, so every order below may lie above a state that keeps it.

The order that is called the lowest from here on, polymorph F2
uddduudduuuddu in 200/010/001

Heisenberg fit, E = −Σ J s·s′ over pairs of unit spins within 7.0 Å, polymorph F2: 36 orders, rms energy 126.244 meV, rms miss of an order that is left out 101.496 meV
pair   distance (Å)  pairs a cell  J (meV)         error (meV)
Ti–Ti  3.31–3.31     1             6.825           10.521
Ti–Ti  3.67–3.67     1             10.656          10.862
Ti–Ti  3.95–3.95     1             12.444          10.401
Ti–Ti  4.01–4.01     2             -3.610          6.611
Ti–Ti  6.27–6.28     2             not determined
Ti–Ti  6.31–6.31     1             not determined
Ti–Ti  6.98–6.99     2             not determined
Ti–V   3.52–3.52     1             6.121           10.414
Ti–V   3.56–3.58     2             21.128          6.492
Ti–V   6.00–6.02     4             not determined
Ti–V   6.03–6.04     2             not determined
Ti–V   6.17–6.18     2             not determined
Ti–V   6.23–6.23     1             not determined

No Monte Carlo for polymorph F2, as the fit doesn't determine the couplings: it misses an order that is left out by over two fifths of the rms energy
range of the orders' energies, a spin, over k_B (K): 621

The lowest order after its own relaxation in r²SCAN+U+D4, polymorph F2. A supercell has its own k-mesh, so this energy doesn't compare with the primitive cell's
state         atoms  volume (Å³ an atom)  space group  E (eV)         gap (eV)  moments (μB)
lowest order  112    21.123               P1           -188199.10204  0.809     Ti |m| 0.06 to 1.01 V +2.55,-2.55,-2.55,+2.55 Nb +0.32,-0.31,-0.32,+0.31



Our DFT code, the lowest of the runs with spin–orbit coupling, polymorph F2. Fully relativistic potentials give this energy a zero of its own.
r²SCAN+U gives a shell that isn't half full too little orbital moment, in an f shell by several times, so its orbital and total moments here are unreliable
Magnetization: |M| = 0.0000 μB,  M = (-0.0000, +0.0000, -0.0000) μB
E sigma→0 (E₀):  -188028.467436 eV
--- Hubbard shell moments (per corrected site; Tr N in electrons; μ in μ_B) ---
  shell 0 (Ti): Tr N=2.5276  μ_S=(+0.4053, +0.5432, +1.0205)  μ_L=(-0.0068, -0.0087, -0.0155)  μ=(+0.3985, +0.5345, +1.0050)
  shell 1 (Ti): Tr N=2.3173  μ_S=(-0.0265, -0.0349, -0.0666)  μ_L=(+0.0010, +0.0010, +0.0020)  μ=(-0.0255, -0.0339, -0.0646)
  shell 2 (Ti): Tr N=2.5018  μ_S=(+0.0565, +0.0755, +0.1416)  μ_L=(-0.0014, -0.0019, -0.0032)  μ=(+0.0551, +0.0735, +0.1385)
  shell 3 (Ti): Tr N=2.3383  μ_S=(-0.3445, -0.4621, -0.8678)  μ_L=(+0.0080, +0.0126, +0.0152)  μ=(-0.3366, -0.4495, -0.8526)
  shell 4 (Ti): Tr N=2.5243  μ_S=(-0.4034, -0.5412, -1.0169)  μ_L=(+0.0064, +0.0083, +0.0163)  μ=(-0.3970, -0.5329, -1.0006)
  (the other shells' lines are left out)

Our DFT code, high-frequency dielectric tensor by linear response in HSE06, polymorph F2, and the hybrid's share of exact exchange
  5.487    0.866    0.890
  0.866    6.167    0.960
  0.890    0.960    7.558
3 / trace = 3 / 19.212 = 0.156
Our DFT code warned that the k-mesh looks too coarse for this response.

### Limits

An order is the lowest only among the collinear ones that were tried, and on the one state of the open shells that they started from. Any temperature is for classical spins with fitted couplings. For an open f shell that isn't half filled, those leave out the shell's large anisotropy, and the temperature is no prediction.

## Thermal expansion and heat capacity of polymorph F2

The phonons here are calculated in the learned interatomic potential that was used for the structure search.

A harmonic crystal doesn't expand. A real one does because its frequencies change with strain, so that straining it can lower the phonons' free energy at the cost of some elastic energy. Two routes are taken. The first expands to first order about the static structure, which gives every direction. The second finds the least of the free energy over several volumes, which also gives the bulk modulus against temperature, but it keeps the static shape of the cell at each volume. Neither includes the change of frequency that the phonons' own amplitudes bring.

Polymorph F2 is an ensemble of orderings. The values are for ordering F2-1 (P1, 56 atoms) and ordering F2-7 (P1, 56 atoms), which stand for 83% and 17% of its weight at 300 K, each for itself and for any uncalculated orderings that are assigned to it. Its values are their averages with those weights, scaled to add up to one, at every temperature, and a spread is their weighted standard deviation. Each is a periodic ordering, so disorder within a crystal isn't included.

### Ordering F2-1

The ordering (P1, 56 atoms) was taken from DFT and relaxed again in the learned potential, since phonons need a structure at rest in the forces that are used. Its volume went from 19.926 to 19.645 Å³ per atom, a change of −1.4%, and the furthest that an atom moved within the cell was 0.038 Å. The conventional cell is then a = 9.499, b = 10.740 and c = 12.193 Å, with α = 108.2°, β = 97.8° and γ = 106.2°.

The force constants come from moving each of the 56 atoms of the primitive cell by ±0.02 Å along three axes, in a supercell of 2240 atoms whose shortest repeat is 38.1 Å. On a mesh of 8×6×6 wave vectors, which avoids Γ, the frequencies reach 17.12 THz and average 7.59 THz. The lowest is 0.25 THz, so none is imaginary.

The mesh's modes are spread as follows, per atom of the crystal. Each mode is divided among the elements by their shares of its kinetic energy.

| Frequency (THz) | All | P | S | Cl | Ti | V | Nb | Ta |
| --- | --- | --- | --- | --- | --- | --- | --- | --- |
| 0.00 to 0.57 | 0.0026 | 0.0001 | 0.0011 | 0.0003 | 0.0004 | 0.0001 | 0.0002 | 0.0004 |
| 0.57 to 1.14 | 0.0195 | 0.0005 | 0.0084 | 0.0023 | 0.0030 | 0.0008 | 0.0014 | 0.0030 |
| 1.14 to 1.71 | 0.0464 | 0.0012 | 0.0202 | 0.0052 | 0.0068 | 0.0017 | 0.0032 | 0.0082 |
| 1.71 to 2.28 | 0.0580 | 0.0020 | 0.0251 | 0.0065 | 0.0074 | 0.0023 | 0.0036 | 0.0112 |
| 2.28 to 2.85 | 0.0828 | 0.0038 | 0.0335 | 0.0127 | 0.0106 | 0.0034 | 0.0043 | 0.0146 |
| 2.85 to 3.42 | 0.1687 | 0.0042 | 0.0821 | 0.0224 | 0.0288 | 0.0055 | 0.0070 | 0.0186 |
| 3.42 to 4.00 | 0.1652 | 0.0027 | 0.0736 | 0.0274 | 0.0334 | 0.0077 | 0.0078 | 0.0124 |
| 4.00 to 4.57 | 0.1884 | 0.0044 | 0.0868 | 0.0307 | 0.0342 | 0.0100 | 0.0127 | 0.0095 |
| 4.57 to 5.14 | 0.1488 | 0.0031 | 0.0551 | 0.0437 | 0.0268 | 0.0086 | 0.0091 | 0.0024 |
| 5.14 to 5.71 | 0.1443 | 0.0061 | 0.0508 | 0.0499 | 0.0188 | 0.0111 | 0.0058 | 0.0018 |
| 5.71 to 6.28 | 0.1167 | 0.0072 | 0.0511 | 0.0416 | 0.0118 | 0.0032 | 0.0014 | 0.0004 |
| 6.28 to 6.85 | 0.1399 | 0.0040 | 0.0666 | 0.0597 | 0.0067 | 0.0018 | 0.0008 | 0.0003 |
| 6.85 to 7.42 | 0.1822 | 0.0047 | 0.1145 | 0.0441 | 0.0100 | 0.0066 | 0.0012 | 0.0011 |
| 7.42 to 7.99 | 0.2004 | 0.0016 | 0.1565 | 0.0163 | 0.0090 | 0.0095 | 0.0020 | 0.0054 |
| 7.99 to 8.56 | 0.2199 | 0.0021 | 0.1594 | 0.0149 | 0.0195 | 0.0161 | 0.0047 | 0.0032 |
| 8.56 to 9.13 | 0.1553 | 0.0009 | 0.1126 | 0.0099 | 0.0192 | 0.0050 | 0.0020 | 0.0057 |
| 9.13 to 9.70 | 0.1739 | 0.0017 | 0.0996 | 0.0184 | 0.0409 | 0.0055 | 0.0042 | 0.0036 |
| 9.70 to 10.27 | 0.1839 | 0.0027 | 0.1011 | 0.0152 | 0.0448 | 0.0041 | 0.0139 | 0.0020 |
| 10.27 to 10.84 | 0.1272 | 0.0006 | 0.0819 | 0.0037 | 0.0253 | 0.0016 | 0.0128 | 0.0013 |
| 10.84 to 11.41 | 0.1279 | 0.0006 | 0.0840 | 0.0022 | 0.0345 | 0.0012 | 0.0039 | 0.0015 |
| 11.41 to 11.99 | 0.0625 | 0.0002 | 0.0377 | 0.0006 | 0.0190 | 0.0005 | 0.0043 | 0.0002 |
| 11.99 to 12.56 | 0.0117 | 0.0002 | 0.0068 | 0.0001 | 0.0044 | 0.0002 | 0.0000 | 0.0000 |
| 12.56 to 13.13 | 0.0598 | 0.0161 | 0.0316 | 0.0004 | 0.0111 | 0.0004 | 0.0001 | 0.0000 |
| 13.13 to 13.70 | 0.0357 | 0.0180 | 0.0169 | 0.0002 | 0.0004 | 0.0002 | 0.0001 | 0.0000 |
| 13.70 to 14.27 | 0.0357 | 0.0186 | 0.0165 | 0.0001 | 0.0003 | 0.0001 | 0.0001 | 0.0000 |
| 15.98 to 16.55 | 0.0179 | 0.0000 | 0.0177 | 0.0000 | 0.0001 | 0.0000 | 0.0000 | 0.0000 |
| 16.55 to 17.12 | 0.1250 | 0.0000 | 0.1233 | 0.0000 | 0.0012 | 0.0000 | 0.0003 | 0.0002 |

#### Heat capacity and entropy

With x = hν/kT, a mode adds k·x²eˣ/(eˣ − 1)² to the heat capacity, k[x/(eˣ − 1) − ln(1 − e⁻ˣ)] to the entropy, and hν/2 + kT ln(1 − e⁻ˣ) to the free energy. These are averaged over the mesh, and given per atom. The mean square frequency is 70.73 THz², which corresponds to a Debye temperature of (h/k)·√(5⟨ν²⟩/3) = 521 K.

| T (K) | Free energy (meV) | Energy (meV) | Entropy (k) | Cv (k) | Cv (J/(g K)) |
| --- | --- | --- | --- | --- | --- |
| 0 | 47.09 | 47.09 | 0.0000 | 0.0000 | 0.0000 |
| 30 | 47.05 | 47.22 | 0.0648 | 0.1605 | 0.0311 |
| 40 | 46.97 | 47.41 | 0.1292 | 0.2986 | 0.0578 |
| 50 | 46.82 | 47.74 | 0.2127 | 0.4581 | 0.0887 |
| 75 | 46.09 | 49.18 | 0.4794 | 0.8883 | 0.1720 |
| 100 | 44.72 | 51.54 | 0.7915 | 1.2915 | 0.2501 |
| 125 | 42.67 | 54.70 | 1.1170 | 1.6262 | 0.3150 |
| 150 | 39.91 | 58.50 | 1.4378 | 1.8897 | 0.3660 |
| 200 | 32.41 | 67.49 | 2.0354 | 2.2517 | 0.4361 |
| 250 | 22.47 | 77.70 | 2.5635 | 2.4716 | 0.4787 |
| 300 | 10.41 | 88.67 | 3.0273 | 2.6109 | 0.5057 |
| 350 | −3.54 | 100.13 | 3.4372 | 2.7033 | 0.5236 |
| 400 | −19.15 | 111.92 | 3.8026 | 2.7670 | 0.5359 |
| 450 | −36.25 | 123.95 | 4.1313 | 2.8126 | 0.5447 |
| 500 | −54.70 | 136.14 | 4.4294 | 2.8462 | 0.5513 |
| 600 | −95.19 | 160.88 | 4.9527 | 2.8914 | 0.5600 |
| 700 | −139.85 | 185.93 | 5.4007 | 2.9193 | 0.5654 |
| 800 | −188.11 | 211.17 | 5.7918 | 2.9378 | 0.5690 |
| 900 | −239.54 | 236.54 | 6.1386 | 2.9506 | 0.5715 |
| 1000 | −293.80 | 262.01 | 6.4500 | 2.9599 | 0.5733 |

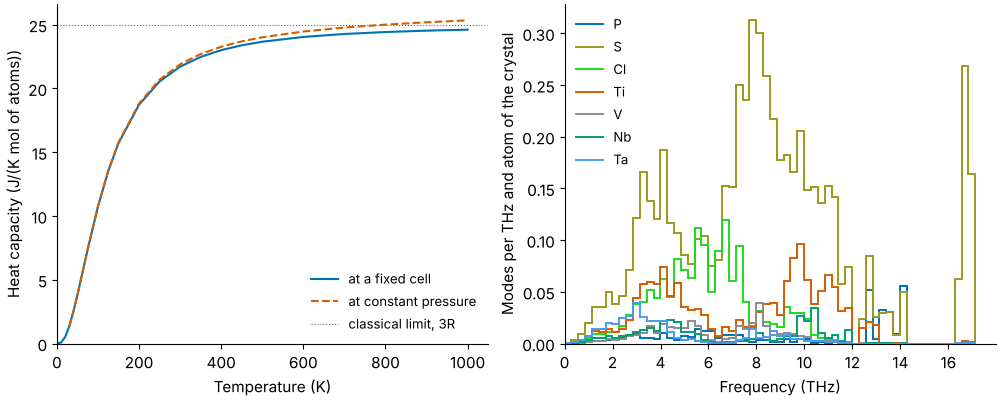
The lattice's heat capacity in ordering F2-1 (left), and the density of the phonons from which it comes, divided among the elements by their shares of each mode's kinetic energy (right).

#### Stiffness

The cell was strained by ±0.6% in each of the six Voigt directions, with shears as engineering strains, and its atoms were relaxed each time. x, y and z are the Cartesian axes in which the conventional cell's unit vectors are a = (1.000, 0.005, −0.001), b = (−0.284, 0.959, −0.001), c = (−0.133, −0.364, 0.922). Stresses are in GPa, and positive in tension.

| Strain | xx | yy | zz | yz | xz | xy | Energy (meV/atom) | Largest shift (Å) |
| --- | --- | --- | --- | --- | --- | --- | --- | --- |
| +xx | 0.285 | 0.114 | 0.101 | 0.039 | 0.031 | 0.041 | 0.110 | 0.023 |
| −xx | −0.324 | −0.120 | −0.107 | −0.037 | −0.036 | −0.042 | 0.119 | 0.023 |
| +yy | 0.115 | 0.359 | 0.134 | −0.013 | 0.013 | 0.082 | 0.134 | 0.019 |
| −yy | −0.119 | −0.384 | −0.145 | 0.023 | −0.014 | −0.078 | 0.139 | 0.019 |
| +zz | 0.100 | 0.135 | 0.613 | 0.091 | 0.063 | 0.033 | 0.229 | 0.015 |
| −zz | −0.108 | −0.144 | −0.629 | −0.097 | −0.062 | −0.036 | 0.233 | 0.014 |
| +yz | 0.037 | −0.020 | 0.092 | 0.215 | 0.079 | 0.015 | 0.082 | 0.012 |
| −yz | −0.039 | 0.015 | −0.097 | −0.214 | −0.079 | −0.015 | 0.081 | 0.012 |
| +xz | 0.031 | 0.012 | 0.060 | 0.078 | 0.152 | 0.035 | 0.058 | 0.015 |
| −xz | −0.035 | −0.016 | −0.065 | −0.080 | −0.149 | −0.033 | 0.055 | 0.015 |
| +xy | 0.040 | 0.078 | 0.033 | 0.015 | 0.034 | 0.134 | 0.052 | 0.012 |
| −xy | −0.043 | −0.082 | −0.036 | −0.015 | −0.033 | −0.133 | 0.049 | 0.012 |

Each column of the stiffness is the difference between two such stresses over 0.012. So C₁₁ = (0.285 − (−0.324))/0.012 = 50.8 GPa. Making the matrix symmetric and giving it the relaxed structure's symmetry changes no entry by more than 0.1 GPa.

| C (GPa) | xx | yy | zz | yz | xz | xy |
| --- | --- | --- | --- | --- | --- | --- |
| xx | 50.8 | 19.5 | 17.3 | 6.3 | 5.6 | 6.9 |
| yy | 19.5 | 61.9 | 23.2 | −3.0 | 2.3 | 13.3 |
| zz | 17.3 | 23.2 | 103.5 | 15.7 | 10.4 | 5.7 |
| yz | 6.3 | −3.0 | 15.7 | 35.8 | 13.1 | 2.5 |
| xz | 5.6 | 2.3 | 10.4 | 13.1 | 25.1 | 5.6 |
| xy | 6.9 | 13.3 | 5.7 | 2.5 | 5.6 | 22.2 |

Its least eigenvalue is 14.3 GPa, so it resists every strain. Its inverse is the compliance S, and one over the sum of S's upper left nine entries is the static bulk modulus under even pressure, 30.3 GPa.

#### Grüneisen parameters

The force constants were calculated again in each of the twelve strained cells. A mode with eigenvector e and angular frequency ω then has γᵢ = −⟨e|∂D/∂εᵢ|e⟩/(2ω²) = −∂ln ω/∂εᵢ, where D is the dynamical matrix, and its volume parameter is the mean of γ along x, y and z. The optical modes at Γ are these. Modes within 0.005 THz share their mean. No separate long-range electric term is added to the phonons, so the splitting of longitudinal from transverse optical modes is missing at Γ and rough near it.

| Mode | THz | Mostly | γ xx | γ yy | γ zz | γ volume |
| --- | --- | --- | --- | --- | --- | --- |
| 4 | 1.89 | S 56% | 1.60 | 2.00 | 1.57 | 1.73 |
| 5 | 2.18 | Ta 43% | 1.01 | 0.85 | 1.23 | 1.03 |
| 6 | 2.30 | S 40% | 0.71 | 1.31 | 1.05 | 1.02 |
| 7 | 2.41 | S 40% | 0.68 | 1.01 | 1.59 | 1.09 |
| 8 | 2.45 | S 45% | 1.11 | 1.83 | 1.01 | 1.32 |
| 9 | 2.45 | S 45% | 1.11 | 1.83 | 1.01 | 1.32 |
| 10 | 2.50 | S 42% | 0.66 | 0.64 | 0.44 | 0.58 |
| 11 | 2.54 | S 43% | 0.76 | 1.21 | 0.80 | 0.92 |
| 12 | 2.66 | S 29% | 1.00 | 0.32 | 0.77 | 0.70 |
| 13 | 2.78 | S 42% | 0.71 | 0.95 | 1.16 | 0.94 |
| 14 | 2.89 | S 48% | 0.31 | 1.47 | 0.63 | 0.81 |
| 15 | 3.03 | S 56% | 0.50 | 1.47 | 0.67 | 0.88 |
| 16 | 3.13 | S 48% | 0.56 | 1.27 | 1.00 | 0.94 |
| 17 | 3.19 | S 39% | 0.52 | 1.26 | 0.21 | 0.66 |
| 18 | 3.23 | S 41% | 0.54 | 1.42 | 0.37 | 0.78 |
| 19 | 3.29 | S 57% | 0.96 | 1.23 | 0.56 | 0.91 |
| 20 | 3.31 | S 66% | 1.09 | 1.19 | 0.33 | 0.87 |
| 21 | 3.36 | S 49% | 0.69 | 0.87 | −0.08 | 0.50 |
| 22 | 3.44 | S 53% | 0.97 | 0.90 | 0.49 | 0.79 |
| 23 | 3.48 | S 62% | 0.66 | 0.95 | 0.89 | 0.83 |
| 24 | 3.58 | S 51% | 0.81 | 1.53 | 0.81 | 1.05 |
| 25 | 3.65 | S 35% | 0.70 | 1.06 | 0.60 | 0.78 |
| 26 | 3.71 | S 30% | 0.66 | 1.19 | 0.79 | 0.88 |
| 27 | 3.73 | S 40% | 1.15 | 1.24 | 2.97 | 1.78 |
| 28 | 3.78 | Ta 30% | 0.35 | 1.17 | 0.91 | 0.81 |
| 29 | 3.90 | S 59% | 0.66 | 0.68 | 0.41 | 0.58 |
| 30 | 3.97 | S 46% | 0.69 | 0.64 | 0.59 | 0.64 |
| 31 | 4.00 | S 37% | 0.71 | 0.68 | 0.87 | 0.75 |
| 32 | 4.06 | S 47% | 0.82 | 0.64 | 0.34 | 0.60 |
| 33 | 4.11 | S 60% | 1.01 | 1.12 | 0.60 | 0.91 |
| 34 | 4.15 | S 55% | 0.96 | 0.72 | 0.43 | 0.70 |
| 35 | 4.20 | S 45% | 0.52 | 1.30 | 0.92 | 0.91 |
| 36 | 4.25 | Cl 34% | 0.62 | 0.58 | 0.10 | 0.43 |
| 37 | 4.31 | S 60% | 0.90 | 1.01 | 0.86 | 0.92 |
| 38 | 4.39 | S 49% | 0.73 | 1.00 | 1.09 | 0.94 |
| 39 | 4.42 | Ti 30% | 0.50 | 0.27 | 0.67 | 0.48 |
| 40 | 4.52 | S 36% | 0.74 | 0.75 | 0.74 | 0.74 |
| 41 | 4.59 | S 43% | 0.54 | 0.92 | 0.74 | 0.73 |
| 42 | 4.69 | S 32% | 0.37 | 0.69 | 1.14 | 0.73 |
| 43 | 4.70 | S 31% | 0.54 | 0.78 | 0.68 | 0.67 |
| 44 | 4.76 | Cl 54% | 0.71 | 0.95 | 0.74 | 0.80 |
| 45 | 4.80 | S 47% | 1.07 | 0.76 | 0.80 | 0.88 |
| 46 | 4.86 | S 37% | 0.70 | 0.64 | 0.80 | 0.71 |
| 47 | 4.90 | S 36% | 0.63 | 0.51 | 0.24 | 0.46 |
| 48 | 5.00 | S 46% | 0.69 | 0.92 | 0.76 | 0.79 |
| 49 | 5.13 | S 35% | 0.57 | 1.01 | 0.65 | 0.75 |
| 50 | 5.19 | S 44% | 0.59 | 0.93 | 0.78 | 0.77 |
| 51 | 5.27 | Cl 53% | 0.47 | 1.07 | 0.64 | 0.73 |
| 52 | 5.34 | S 45% | 0.56 | 0.58 | 0.77 | 0.63 |
| 53 | 5.36 | S 34% | 0.28 | 0.51 | 0.90 | 0.56 |
| 54 | 5.48 | Cl 38% | 0.22 | 0.40 | 1.04 | 0.55 |
| 55 | 5.58 | Cl 49% | 0.28 | 0.54 | 0.79 | 0.54 |
| 56 | 5.61 | Cl 51% | 0.63 | 0.91 | 0.58 | 0.71 |
| 57 | 5.65 | S 61% | 0.64 | 0.88 | 1.09 | 0.87 |
| 58 | 5.66 | S 46% | 0.92 | 1.12 | 0.70 | 0.91 |
| 59 | 5.70 | S 48% | 0.64 | 1.10 | 1.02 | 0.92 |
| 60 | 5.73 | S 56% | 0.63 | 0.80 | 1.02 | 0.82 |
| 61 | 5.76 | Cl 61% | 0.47 | 1.19 | 0.49 | 0.71 |
| 62 | 5.92 | S 86% | 0.98 | 1.00 | 1.19 | 1.05 |
| 63 | 6.16 | Cl 38% | 0.48 | 0.25 | 0.56 | 0.43 |
| 64 | 6.18 | Cl 42% | 0.36 | 0.19 | 0.42 | 0.32 |
| 65 | 6.30 | Cl 86% | 0.48 | 0.33 | 1.46 | 0.76 |
| 66 | 6.49 | S 84% | 0.46 | 0.85 | 0.75 | 0.69 |
| 67 | 6.59 | Cl 53% | 0.63 | 0.58 | 1.31 | 0.84 |
| 68 | 6.60 | S 69% | 0.50 | 0.93 | 0.69 | 0.71 |
| 69 | 6.66 | Cl 81% | 0.58 | 0.55 | 1.86 | 1.00 |
| 70 | 6.70 | S 56% | 0.94 | 0.76 | 0.50 | 0.73 |
| 71 | 6.74 | S 52% | 0.56 | 0.58 | 1.15 | 0.76 |
| 72 | 6.76 | S 52% | 0.71 | 0.49 | 1.13 | 0.78 |
| 73 | 6.84 | S 45% | 0.56 | 0.48 | 1.31 | 0.78 |
| 74 | 6.99 | S 75% | 0.49 | 0.94 | 1.02 | 0.82 |
| 75 | 7.08 | S 77% | 0.54 | 0.62 | 0.87 | 0.68 |
| 76 | 7.08 | S 71% | 0.54 | 0.62 | 0.87 | 0.68 |
| 77 | 7.25 | Cl 47% | 0.53 | 0.40 | 0.97 | 0.63 |
| 78 | 7.28 | S 67% | 0.62 | 0.61 | 0.98 | 0.73 |
| 79 | 7.30 | S 62% | 0.50 | 0.56 | 1.19 | 0.75 |
| 80 | 7.33 | S 59% | 0.62 | 0.76 | 1.20 | 0.86 |
| 81 | 7.41 | S 73% | 0.36 | 0.84 | 0.63 | 0.61 |
| 82 | 7.43 | S 50% | 0.55 | 0.62 | 1.35 | 0.84 |
| 83 | 7.48 | S 78% | 0.67 | 0.78 | 1.49 | 0.98 |
| 84 | 7.55 | S 83% | 0.70 | 0.79 | 1.04 | 0.84 |
| 85 | 7.59 | S 77% | 0.43 | 0.63 | 0.96 | 0.67 |
| 86 | 7.63 | S 83% | 0.46 | 0.50 | 0.95 | 0.64 |
| 87 | 7.65 | S 73% | 0.55 | 0.94 | 0.90 | 0.79 |
| 88 | 7.73 | S 76% | 0.62 | 0.97 | 0.99 | 0.86 |
| 89 | 7.76 | S 85% | 0.58 | 0.44 | 0.98 | 0.67 |
| 90 | 7.81 | S 80% | 0.57 | 0.71 | 1.06 | 0.78 |
| 91 | 7.84 | S 82% | 0.65 | 0.70 | 1.47 | 0.94 |
| 92 | 7.88 | S 77% | 0.64 | 1.02 | 1.14 | 0.93 |
| 93 | 7.96 | S 81% | 0.74 | 0.80 | 1.13 | 0.89 |
| 94 | 8.00 | S 87% | 0.86 | 0.56 | 1.20 | 0.87 |
| 95 | 8.02 | S 68% | 0.71 | 0.67 | 0.96 | 0.78 |
| 96 | 8.04 | S 76% | 0.55 | 0.53 | 1.22 | 0.77 |
| 97 | 8.07 | S 65% | 0.70 | 0.55 | 1.01 | 0.75 |
| 98 | 8.14 | S 78% | 0.58 | 0.52 | 1.19 | 0.76 |
| 99 | 8.23 | S 59% | 0.57 | 0.51 | 1.16 | 0.75 |
| 100 | 8.26 | S 85% | 0.45 | 0.36 | 1.11 | 0.64 |
| 101 | 8.32 | S 79% | 0.65 | 0.45 | 0.87 | 0.66 |
| 102 | 8.37 | S 63% | 0.28 | 0.33 | 0.74 | 0.45 |
| 103 | 8.41 | S 65% | 0.47 | 0.57 | 1.03 | 0.69 |
| 104 | 8.47 | S 57% | 0.73 | 0.71 | 0.68 | 0.70 |
| 105 | 8.51 | S 73% | 0.46 | 0.29 | 1.18 | 0.64 |
| 106 | 8.54 | S 72% | 0.64 | 0.57 | 1.27 | 0.83 |
| 107 | 8.59 | S 82% | 0.61 | 0.61 | 1.45 | 0.89 |
| 108 | 8.69 | S 73% | 0.48 | 0.55 | 0.90 | 0.64 |
| 109 | 8.73 | S 81% | 0.46 | 0.39 | 0.77 | 0.54 |
| 110 | 8.83 | S 66% | 0.57 | 0.44 | 0.98 | 0.66 |
| 111 | 8.87 | S 81% | 0.45 | 0.53 | 0.88 | 0.62 |
| 112 | 8.88 | S 79% | 0.64 | 0.45 | 1.09 | 0.72 |
| 113 | 8.93 | S 70% | 0.45 | 0.68 | 0.98 | 0.71 |
| 114 | 9.10 | S 58% | 0.52 | 0.52 | 0.90 | 0.65 |
| 115 | 9.10 | S 69% | 0.45 | 0.51 | 1.17 | 0.71 |
| 116 | 9.20 | S 70% | 0.48 | 0.40 | 0.77 | 0.55 |
| 117 | 9.32 | S 49% | 0.40 | 0.40 | 0.95 | 0.58 |
| 118 | 9.37 | S 62% | 0.43 | 0.48 | 0.52 | 0.47 |
| 119 | 9.37 | S 63% | 0.43 | 0.48 | 0.52 | 0.47 |
| 120 | 9.50 | S 54% | 0.51 | 0.51 | 1.15 | 0.72 |
| 121 | 9.53 | S 56% | 0.39 | 0.48 | 0.68 | 0.52 |
| 122 | 9.59 | S 50% | 0.63 | 0.48 | 1.06 | 0.72 |
| 123 | 9.64 | S 60% | 0.43 | 0.44 | 0.93 | 0.60 |
| 124 | 9.70 | S 59% | 0.27 | 0.36 | 0.64 | 0.42 |
| 125 | 9.73 | S 54% | 0.53 | 0.52 | 0.90 | 0.65 |
| 126 | 9.79 | S 47% | 0.46 | 0.56 | 0.82 | 0.61 |
| 127 | 9.83 | S 52% | 0.50 | 0.53 | 1.02 | 0.68 |
| 128 | 9.90 | S 71% | 0.35 | 0.69 | 0.88 | 0.64 |
| 129 | 9.94 | S 56% | 0.35 | 0.40 | 0.68 | 0.48 |
| 130 | 9.97 | S 40% | 0.42 | 0.62 | 0.76 | 0.60 |
| 131 | 9.99 | S 50% | 0.39 | 0.70 | 0.57 | 0.55 |
| 132 | 10.03 | S 45% | 0.35 | 0.40 | 0.68 | 0.48 |
| 133 | 10.11 | S 69% | 0.26 | 0.50 | 0.72 | 0.49 |
| 134 | 10.24 | S 65% | 0.42 | 0.52 | 0.79 | 0.58 |
| 135 | 10.31 | S 62% | 0.37 | 0.46 | 0.93 | 0.59 |
| 136 | 10.33 | S 58% | 0.54 | 0.57 | 0.75 | 0.62 |
| 137 | 10.37 | S 54% | 0.38 | 0.47 | 0.63 | 0.49 |
| 138 | 10.42 | S 66% | 0.54 | 0.46 | 0.97 | 0.65 |
| 139 | 10.64 | S 65% | 0.35 | 0.83 | 0.69 | 0.62 |
| 140 | 10.73 | S 63% | 0.46 | 0.58 | 1.01 | 0.68 |
| 141 | 10.75 | S 66% | 0.36 | 0.74 | 0.75 | 0.61 |
| 142 | 10.82 | S 68% | 0.35 | 1.17 | 0.58 | 0.70 |
| 143 | 10.86 | S 51% | 0.49 | 0.49 | 0.90 | 0.62 |
| 144 | 11.03 | S 79% | 0.26 | 1.13 | 0.72 | 0.70 |
| 145 | 11.13 | S 73% | 0.28 | 0.70 | 0.55 | 0.51 |
| 146 | 11.15 | S 70% | 0.20 | 0.88 | 0.53 | 0.54 |
| 147 | 11.17 | S 63% | 0.31 | 0.63 | 0.64 | 0.52 |
| 148 | 11.28 | S 67% | 0.25 | 0.74 | 0.62 | 0.54 |
| 149 | 11.41 | S 58% | 0.46 | 0.43 | 1.02 | 0.64 |
| 150 | 11.60 | S 68% | 0.33 | 0.63 | 0.65 | 0.53 |
| 151 | 11.73 | S 56% | 0.33 | 0.23 | 0.66 | 0.41 |
| 152 | 11.94 | S 58% | 0.31 | 0.31 | 0.60 | 0.40 |
| 153 | 12.45 | S 59% | 0.30 | 0.18 | 0.53 | 0.34 |
| 154 | 12.67 | S 53% | −0.08 | 0.87 | 0.20 | 0.33 |
| 155 | 12.69 | S 53% | −0.03 | 0.75 | 0.31 | 0.35 |
| 156 | 12.97 | S 51% | 0.20 | 0.26 | 0.53 | 0.33 |
| 157 | 13.33 | P 52% | 0.08 | 0.13 | 0.59 | 0.27 |
| 158 | 13.61 | P 49% | 0.11 | 0.13 | 0.69 | 0.31 |
| 159 | 13.98 | P 53% | 0.16 | 0.10 | 0.65 | 0.30 |
| 160 | 14.20 | P 51% | 0.15 | 0.10 | 0.71 | 0.32 |
| 161 | 16.51 | S 99% | −0.01 | −0.03 | −0.02 | −0.02 |
| 162 | 16.61 | S 99% | −0.01 | −0.01 | 0.00 | 0.00 |
| 163 | 16.62 | S 97% | 0.06 | 0.04 | 0.02 | 0.04 |
| 164 | 16.70 | S 99% | 0.00 | 0.00 | 0.00 | 0.00 |
| 165 | 16.83 | S 99% | 0.06 | −0.03 | −0.07 | −0.01 |
| 166 | 16.86 | S 98% | 0.00 | 0.00 | 0.04 | 0.01 |
| 167 | 16.98 | S 99% | 0.08 | −0.01 | −0.06 | 0.00 |
| 168 | 17.12 | S 98% | 0.07 | 0.00 | −0.02 | 0.01 |

Over the whole mesh, with the branches numbered by frequency at each wave vector:

| Branch | Range (THz) | Mean γ | Its standard deviation | Heat capacity at 300 K (k) | Mostly |
| --- | --- | --- | --- | --- | --- |
| 1 | 0.25 to 1.34 | 2.87 | 0.74 | 0.998 | S 43% |
| 2 | 0.32 to 1.44 | 2.41 | 0.95 | 0.997 | S 43% |
| 3 | 0.40 to 1.65 | 2.42 | 1.06 | 0.996 | S 43% |
| 4 | 1.41 to 1.89 | 1.68 | 0.36 | 0.994 | S 46% |
| 5 | 1.62 to 2.16 | 1.42 | 0.43 | 0.993 | S 43% |
| 6 | 1.72 to 2.28 | 1.23 | 0.31 | 0.992 | S 43% |
| 7 | 1.92 to 2.40 | 1.13 | 0.33 | 0.990 | S 43% |
| 8 | 2.18 to 2.49 | 1.05 | 0.24 | 0.988 | S 38% |
| 9 | 2.40 to 2.63 | 1.00 | 0.37 | 0.987 | S 40% |
| 10 | 2.51 to 2.81 | 0.97 | 0.33 | 0.985 | S 39% |
| 11 | 2.56 to 2.92 | 0.93 | 0.20 | 0.984 | S 45% |
| 12 | 2.66 to 2.97 | 0.86 | 0.17 | 0.983 | S 42% |
| 13 | 2.77 to 3.04 | 0.94 | 0.20 | 0.982 | S 41% |
| 14 | 2.86 to 3.06 | 0.96 | 0.19 | 0.981 | S 43% |
| 15 | 2.93 to 3.12 | 1.00 | 0.15 | 0.980 | S 48% |
| 16 | 3.00 to 3.17 | 0.98 | 0.13 | 0.980 | S 46% |
| 17 | 3.09 to 3.22 | 0.89 | 0.17 | 0.979 | S 47% |
| 18 | 3.13 to 3.29 | 0.91 | 0.25 | 0.978 | S 50% |
| 19 | 3.20 to 3.35 | 0.87 | 0.17 | 0.977 | S 54% |
| 20 | 3.27 to 3.40 | 0.89 | 0.10 | 0.977 | S 55% |
| 21 | 3.34 to 3.45 | 0.87 | 0.14 | 0.976 | S 54% |
| 22 | 3.38 to 3.50 | 0.86 | 0.14 | 0.975 | S 49% |
| 23 | 3.44 to 3.55 | 0.93 | 0.17 | 0.974 | S 49% |
| 24 | 3.51 to 3.61 | 0.99 | 0.16 | 0.973 | S 45% |
| 25 | 3.56 to 3.67 | 0.98 | 0.16 | 0.973 | S 41% |
| 26 | 3.61 to 3.73 | 0.94 | 0.16 | 0.972 | S 41% |
| 27 | 3.69 to 3.78 | 0.87 | 0.15 | 0.971 | S 44% |
| 28 | 3.76 to 3.85 | 0.82 | 0.12 | 0.970 | S 46% |
| 29 | 3.82 to 3.94 | 0.71 | 0.11 | 0.968 | S 44% |
| 30 | 3.90 to 4.00 | 0.73 | 0.08 | 0.967 | S 42% |
| 31 | 3.93 to 4.04 | 0.74 | 0.09 | 0.967 | S 46% |
| 32 | 4.01 to 4.09 | 0.69 | 0.09 | 0.966 | S 49% |
| 33 | 4.05 to 4.16 | 0.76 | 0.08 | 0.965 | S 50% |
| 34 | 4.08 to 4.19 | 0.76 | 0.07 | 0.964 | S 49% |
| 35 | 4.15 to 4.23 | 0.78 | 0.06 | 0.963 | S 47% |
| 36 | 4.17 to 4.29 | 0.73 | 0.10 | 0.963 | S 44% |
| 37 | 4.23 to 4.34 | 0.77 | 0.09 | 0.962 | S 44% |
| 38 | 4.26 to 4.42 | 0.78 | 0.08 | 0.961 | S 44% |
| 39 | 4.29 to 4.46 | 0.78 | 0.11 | 0.960 | S 44% |
| 40 | 4.35 to 4.52 | 0.75 | 0.07 | 0.959 | S 44% |
| 41 | 4.38 to 4.62 | 0.77 | 0.08 | 0.957 | S 43% |
| 42 | 4.45 to 4.71 | 0.80 | 0.08 | 0.956 | S 40% |
| 43 | 4.55 to 4.75 | 0.70 | 0.06 | 0.955 | S 38% |
| 44 | 4.60 to 4.80 | 0.75 | 0.07 | 0.954 | S 36% |
| 45 | 4.68 to 4.85 | 0.77 | 0.08 | 0.953 | S 36% |
| 46 | 4.78 to 4.89 | 0.63 | 0.09 | 0.951 | S 34% |
| 47 | 4.85 to 4.95 | 0.69 | 0.09 | 0.950 | S 39% |
| 48 | 4.91 to 5.03 | 0.70 | 0.10 | 0.949 | S 38% |
| 49 | 5.00 to 5.15 | 0.69 | 0.07 | 0.947 | S 38% |
| 50 | 5.08 to 5.24 | 0.77 | 0.07 | 0.945 | Cl 42% |
| 51 | 5.13 to 5.29 | 0.79 | 0.09 | 0.944 | S 35% |
| 52 | 5.28 to 5.40 | 0.68 | 0.08 | 0.941 | S 36% |
| 53 | 5.33 to 5.46 | 0.72 | 0.11 | 0.940 | S 42% |
| 54 | 5.44 to 5.52 | 0.80 | 0.11 | 0.939 | S 34% |
| 55 | 5.51 to 5.60 | 0.72 | 0.05 | 0.937 | Cl 48% |
| 56 | 5.60 to 5.67 | 0.74 | 0.09 | 0.935 | Cl 43% |
| 57 | 5.61 to 5.73 | 0.67 | 0.07 | 0.934 | Cl 40% |
| 58 | 5.66 to 5.76 | 0.71 | 0.11 | 0.933 | Cl 43% |
| 59 | 5.69 to 5.90 | 0.64 | 0.17 | 0.932 | Cl 41% |
| 60 | 5.71 to 5.92 | 0.64 | 0.20 | 0.931 | Cl 40% |
| 61 | 5.77 to 6.02 | 0.79 | 0.27 | 0.929 | S 49% |
| 62 | 5.91 to 6.08 | 0.77 | 0.25 | 0.927 | S 60% |
| 63 | 6.05 to 6.16 | 0.58 | 0.20 | 0.924 | S 47% |
| 64 | 6.10 to 6.30 | 0.62 | 0.30 | 0.923 | S 46% |
| 65 | 6.28 to 6.39 | 0.81 | 0.06 | 0.919 | Cl 76% |
| 66 | 6.39 to 6.49 | 0.76 | 0.09 | 0.916 | S 66% |
| 67 | 6.45 to 6.59 | 0.82 | 0.06 | 0.914 | Cl 46% |
| 68 | 6.55 to 6.63 | 0.81 | 0.07 | 0.912 | S 60% |
| 69 | 6.61 to 6.69 | 0.83 | 0.07 | 0.911 | S 50% |
| 70 | 6.66 to 6.75 | 0.81 | 0.08 | 0.909 | S 47% |
| 71 | 6.71 to 6.81 | 0.76 | 0.03 | 0.908 | S 45% |
| 72 | 6.74 to 6.88 | 0.79 | 0.03 | 0.907 | S 50% |
| 73 | 6.85 to 6.99 | 0.80 | 0.05 | 0.904 | S 55% |
| 74 | 6.95 to 7.04 | 0.86 | 0.03 | 0.902 | S 69% |
| 75 | 7.05 to 7.12 | 0.78 | 0.05 | 0.900 | S 66% |
| 76 | 7.08 to 7.17 | 0.73 | 0.04 | 0.898 | S 69% |
| 77 | 7.17 to 7.26 | 0.74 | 0.07 | 0.896 | S 61% |
| 78 | 7.23 to 7.28 | 0.75 | 0.04 | 0.895 | S 62% |
| 79 | 7.27 to 7.33 | 0.72 | 0.05 | 0.894 | S 61% |
| 80 | 7.30 to 7.35 | 0.74 | 0.07 | 0.893 | S 58% |
| 81 | 7.32 to 7.42 | 0.72 | 0.08 | 0.892 | S 66% |
| 82 | 7.36 to 7.44 | 0.73 | 0.07 | 0.891 | S 66% |
| 83 | 7.41 to 7.48 | 0.75 | 0.07 | 0.890 | S 64% |
| 84 | 7.47 to 7.55 | 0.78 | 0.06 | 0.888 | S 72% |
| 85 | 7.56 to 7.63 | 0.63 | 0.04 | 0.886 | S 82% |
| 86 | 7.62 to 7.67 | 0.69 | 0.04 | 0.884 | S 79% |
| 87 | 7.65 to 7.72 | 0.74 | 0.05 | 0.883 | S 77% |
| 88 | 7.69 to 7.74 | 0.80 | 0.05 | 0.882 | S 77% |
| 89 | 7.75 to 7.80 | 0.67 | 0.05 | 0.880 | S 85% |
| 90 | 7.78 to 7.86 | 0.75 | 0.05 | 0.879 | S 80% |
| 91 | 7.83 to 7.91 | 0.80 | 0.12 | 0.878 | S 81% |
| 92 | 7.88 to 7.97 | 0.88 | 0.05 | 0.876 | S 80% |
| 93 | 7.95 to 7.99 | 0.83 | 0.04 | 0.875 | S 84% |
| 94 | 7.98 to 8.06 | 0.81 | 0.05 | 0.874 | S 73% |
| 95 | 8.01 to 8.09 | 0.80 | 0.03 | 0.873 | S 73% |
| 96 | 8.03 to 8.14 | 0.81 | 0.04 | 0.872 | S 71% |
| 97 | 8.06 to 8.17 | 0.82 | 0.06 | 0.871 | S 76% |
| 98 | 8.12 to 8.19 | 0.78 | 0.04 | 0.869 | S 66% |
| 99 | 8.19 to 8.24 | 0.74 | 0.05 | 0.868 | S 69% |
| 100 | 8.24 to 8.29 | 0.65 | 0.06 | 0.866 | S 74% |
| 101 | 8.27 to 8.33 | 0.69 | 0.05 | 0.865 | S 74% |
| 102 | 8.29 to 8.38 | 0.70 | 0.06 | 0.864 | S 74% |
| 103 | 8.33 to 8.45 | 0.76 | 0.06 | 0.863 | S 72% |
| 104 | 8.37 to 8.47 | 0.74 | 0.05 | 0.862 | S 71% |
| 105 | 8.45 to 8.57 | 0.75 | 0.08 | 0.859 | S 80% |
| 106 | 8.51 to 8.60 | 0.70 | 0.05 | 0.857 | S 72% |
| 107 | 8.56 to 8.68 | 0.69 | 0.04 | 0.855 | S 74% |
| 108 | 8.67 to 8.73 | 0.69 | 0.03 | 0.853 | S 71% |
| 109 | 8.70 to 8.77 | 0.63 | 0.07 | 0.852 | S 74% |
| 110 | 8.77 to 8.85 | 0.67 | 0.03 | 0.850 | S 70% |
| 111 | 8.81 to 8.88 | 0.67 | 0.03 | 0.848 | S 77% |
| 112 | 8.86 to 8.92 | 0.67 | 0.05 | 0.847 | S 74% |
| 113 | 8.90 to 9.06 | 0.71 | 0.05 | 0.845 | S 74% |
| 114 | 8.95 to 9.14 | 0.67 | 0.04 | 0.842 | S 71% |
| 115 | 9.10 to 9.19 | 0.62 | 0.02 | 0.839 | S 55% |
| 116 | 9.19 to 9.25 | 0.58 | 0.02 | 0.837 | S 64% |
| 117 | 9.22 to 9.32 | 0.62 | 0.02 | 0.835 | S 56% |
| 118 | 9.32 to 9.38 | 0.49 | 0.05 | 0.833 | S 60% |
| 119 | 9.33 to 9.46 | 0.56 | 0.06 | 0.831 | S 60% |
| 120 | 9.38 to 9.51 | 0.63 | 0.08 | 0.829 | S 58% |
| 121 | 9.50 to 9.57 | 0.60 | 0.03 | 0.827 | S 52% |
| 122 | 9.56 to 9.65 | 0.65 | 0.05 | 0.825 | S 53% |
| 123 | 9.60 to 9.67 | 0.61 | 0.03 | 0.823 | S 58% |
| 124 | 9.66 to 9.71 | 0.61 | 0.04 | 0.822 | S 58% |
| 125 | 9.70 to 9.76 | 0.54 | 0.06 | 0.821 | S 56% |
| 126 | 9.76 to 9.80 | 0.56 | 0.03 | 0.819 | S 54% |
| 127 | 9.81 to 9.87 | 0.60 | 0.03 | 0.817 | S 57% |
| 128 | 9.87 to 9.91 | 0.58 | 0.04 | 0.815 | S 52% |
| 129 | 9.90 to 9.95 | 0.54 | 0.04 | 0.814 | S 58% |
| 130 | 9.95 to 10.00 | 0.55 | 0.03 | 0.812 | S 54% |
| 131 | 9.98 to 10.03 | 0.55 | 0.03 | 0.811 | S 54% |
| 132 | 10.02 to 10.08 | 0.51 | 0.03 | 0.810 | S 54% |
| 133 | 10.08 to 10.15 | 0.55 | 0.04 | 0.808 | S 53% |
| 134 | 10.18 to 10.25 | 0.58 | 0.04 | 0.804 | S 58% |
| 135 | 10.26 to 10.31 | 0.57 | 0.02 | 0.802 | S 59% |
| 136 | 10.30 to 10.34 | 0.57 | 0.01 | 0.801 | S 64% |
| 137 | 10.35 to 10.40 | 0.57 | 0.03 | 0.799 | S 66% |
| 138 | 10.39 to 10.43 | 0.58 | 0.05 | 0.798 | S 65% |
| 139 | 10.56 to 10.66 | 0.63 | 0.01 | 0.791 | S 62% |
| 140 | 10.67 to 10.75 | 0.66 | 0.04 | 0.787 | S 65% |
| 141 | 10.75 to 10.81 | 0.70 | 0.04 | 0.785 | S 67% |
| 142 | 10.81 to 10.88 | 0.64 | 0.02 | 0.783 | S 56% |
| 143 | 10.86 to 10.99 | 0.62 | 0.02 | 0.780 | S 58% |
| 144 | 11.01 to 11.07 | 0.55 | 0.09 | 0.776 | S 73% |
| 145 | 11.05 to 11.14 | 0.62 | 0.09 | 0.774 | S 73% |
| 146 | 11.12 to 11.18 | 0.62 | 0.03 | 0.772 | S 71% |
| 147 | 11.17 to 11.25 | 0.58 | 0.05 | 0.770 | S 68% |
| 148 | 11.23 to 11.34 | 0.56 | 0.06 | 0.768 | S 63% |
| 149 | 11.38 to 11.57 | 0.51 | 0.08 | 0.762 | S 58% |
| 150 | 11.54 to 11.67 | 0.50 | 0.02 | 0.756 | S 64% |
| 151 | 11.70 to 11.87 | 0.46 | 0.02 | 0.751 | S 59% |
| 152 | 11.77 to 11.96 | 0.40 | 0.01 | 0.747 | S 59% |
| 153 | 12.45 to 12.63 | 0.34 | 0.01 | 0.723 | S 57% |
| 154 | 12.64 to 12.68 | 0.33 | 0.00 | 0.718 | S 53% |
| 155 | 12.69 to 12.77 | 0.35 | 0.00 | 0.716 | S 53% |
| 156 | 12.78 to 13.06 | 0.34 | 0.01 | 0.709 | S 52% |
| 157 | 13.33 to 13.37 | 0.27 | 0.00 | 0.693 | P 52% |
| 158 | 13.59 to 13.62 | 0.30 | 0.01 | 0.684 | P 49% |
| 159 | 13.98 to 14.02 | 0.31 | 0.00 | 0.669 | P 53% |
| 160 | 14.19 to 14.21 | 0.32 | 0.00 | 0.662 | P 51% |
| 161 | 16.51 to 16.53 | −0.02 | 0.00 | 0.576 | S 99% |
| 162 | 16.57 to 16.61 | 0.00 | 0.00 | 0.574 | S 99% |
| 163 | 16.62 to 16.63 | 0.04 | 0.00 | 0.572 | S 97% |
| 164 | 16.70 to 16.78 | 0.00 | 0.00 | 0.568 | S 99% |
| 165 | 16.81 to 16.83 | −0.01 | 0.00 | 0.565 | S 99% |
| 166 | 16.82 to 16.87 | 0.01 | 0.00 | 0.564 | S 99% |
| 167 | 16.98 to 17.04 | 0.01 | 0.00 | 0.558 | S 99% |
| 168 | 17.08 to 17.12 | 0.01 | 0.00 | 0.555 | S 98% |

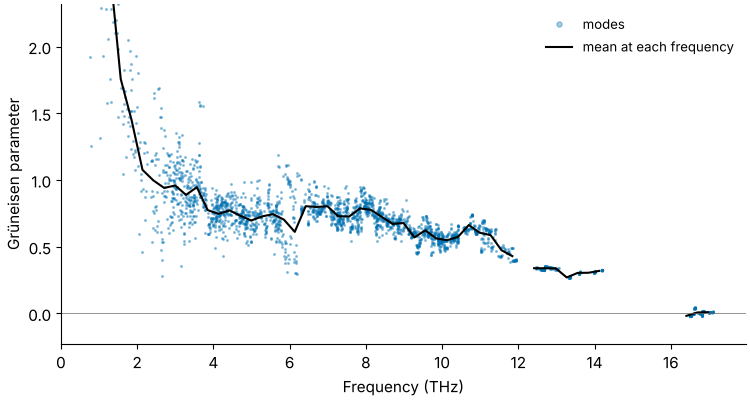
The volume Grüneisen parameters of 2,500 modes of ordering F2-1 picked at random from the mesh, of which 19 lie outside the plot. A positive one softens as the crystal swells. Modes with a negative one hold 1.2% of the heat capacity at 300 K.

#### Expansion to first order

Warming at a fixed cell builds up a thermal pressure, positive in compression, whose slope with temperature is Σ c·γᵢ/V over the modes, where c is a mode's heat capacity. Letting the cell yield turns that into α = S·Σ c·γ/V. At 300 K, Cv = 2.6109 k per atom and V = 19.645 Å³ per atom, so Cv/V = 1.8350 MPa/K.

| Direction | γ, weighted by heat capacity | Thermal pressure's slope (MPa/K) | α (10⁻⁶/K) |
| --- | --- | --- | --- |
| xx | 0.610 | 1.119 | 13.79 |
| yy | 0.759 | 1.393 | 15.21 |
| zz | 0.874 | 1.604 | 10.64 |
| yz | 0.035 | 0.064 | −3.72 |
| xz | 0.080 | 0.146 | 0.17 |
| xy | 0.122 | 0.225 | −5.66 |

The first three add up to a volume coefficient of 39.6×10⁻⁶/K, and the shears are engineering strains. The tensor's principal values are 9.7, 12.2, 17.8×10⁻⁶/K. Zero-point motion alone swells the static cell by 0.60% in volume. The heat capacity at constant pressure adds T·V·α·C·α, which is 0.0223 k per atom at 300 K.

| T (K) | γ = αBV/Cv | α along a (10⁻⁶/K) | along b | along c | α volume | Volume over the static one (%) | Cp (J/(K mol of atoms)) |
| --- | --- | --- | --- | --- | --- | --- | --- |
| 30 | 1.595 | 2.69 | 3.66 | 1.04 | 5.94 | 0.608 | 1.335 |
| 40 | 1.290 | 3.82 | 5.26 | 1.85 | 8.94 | 0.616 | 2.484 |
| 50 | 1.122 | 4.90 | 6.72 | 2.74 | 11.93 | 0.626 | 3.812 |
| 75 | 0.914 | 7.29 | 9.66 | 4.95 | 18.84 | 0.665 | 7.396 |
| 100 | 0.816 | 9.15 | 11.73 | 6.84 | 24.48 | 0.719 | 10.760 |
| 125 | 0.762 | 10.50 | 13.19 | 8.33 | 28.76 | 0.786 | 13.559 |
| 150 | 0.727 | 11.47 | 14.22 | 9.44 | 31.91 | 0.862 | 15.770 |
| 200 | 0.688 | 12.69 | 15.50 | 10.90 | 35.95 | 1.033 | 18.822 |
| 250 | 0.667 | 13.36 | 16.22 | 11.74 | 38.25 | 1.219 | 20.693 |
| 300 | 0.654 | 13.76 | 16.64 | 12.25 | 39.64 | 1.414 | 21.894 |
| 350 | 0.646 | 14.01 | 16.92 | 12.58 | 40.53 | 1.614 | 22.703 |
| 400 | 0.640 | 14.19 | 17.10 | 12.81 | 41.13 | 1.819 | 23.274 |
| 450 | 0.636 | 14.31 | 17.23 | 12.97 | 41.56 | 2.025 | 23.693 |
| 500 | 0.634 | 14.40 | 17.32 | 13.08 | 41.87 | 2.234 | 24.013 |
| 600 | 0.630 | 14.51 | 17.45 | 13.24 | 42.29 | 2.655 | 24.466 |
| 700 | 0.628 | 14.59 | 17.52 | 13.33 | 42.54 | 3.079 | 24.776 |
| 800 | 0.626 | 14.63 | 17.57 | 13.39 | 42.71 | 3.505 | 25.007 |
| 900 | 0.625 | 14.67 | 17.61 | 13.44 | 42.82 | 3.933 | 25.190 |
| 1000 | 0.624 | 14.69 | 17.63 | 13.47 | 42.90 | 4.362 | 25.343 |

Under 30 K the mesh is too coarse for the few modes that count.

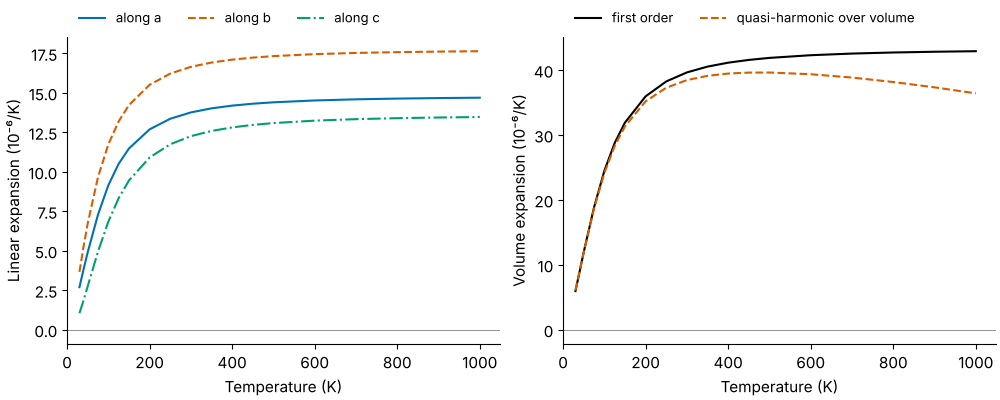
The coefficients of thermal expansion of ordering F2-1, along the conventional cell's axes to first order (left) and of its volume (right). The quasi-harmonic curve ends where its least free energy leaves the volumes in the fit, or at 1,000 K.

#### The quasi-harmonic approximation over volume

At each of these volumes the cell's shape and the atoms were relaxed in the static potential, and the phonons were calculated again. Energies are in meV per atom, the static one being measured from the static minimum.

| Change (%) | Volume (Å³/atom) | Static energy | Static pressure (GPa) | Lowest mode (THz) | Mean (THz) | Phonons' free energy at 0 K | 300 K | 600 K | 900 K | In the fit |
| --- | --- | --- | --- | --- | --- | --- | --- | --- | --- | --- |
| −3.5 | 18.957 | 2.61 | 1.297 | 0.29 | 7.736 | 47.99 | 12.44 | −91.39 | −233.92 | yes |
| −2.0 | 19.252 | 0.80 | 0.681 | 0.27 | 7.670 | 47.58 | 11.53 | −93.10 | −236.44 | yes |
| −1.0 | 19.448 | 0.19 | 0.321 | 0.26 | 7.629 | 47.33 | 10.95 | −94.17 | −238.03 | yes |
| 0.0 | 19.645 | 0.00 | 0.000 | 0.25 | 7.592 | 47.09 | 10.41 | −95.19 | −239.54 | yes |
| 1.0 | 19.841 | 0.18 | −0.285 | 0.23 | 7.558 | 46.88 | 9.91 | −96.13 | −240.93 | yes |
| 2.0 | 20.038 | 0.68 | −0.535 | 0.22 | 7.526 | 46.69 | 9.43 | −97.02 | −242.25 | yes |
| 3.5 | 20.332 | 1.97 | −0.851 | 0.21 | 7.484 | 46.43 | 8.79 | −98.24 | −244.07 | yes |
| 5.0 | 20.627 | 3.77 | −1.097 | 0.18 | 7.449 | 46.21 | 8.22 | −99.33 | −245.67 | yes |
| 7.0 | 21.020 | 6.76 | −1.326 | 0.15 | 7.413 | 45.99 | 7.59 | −100.53 | −247.46 | yes |
| 9.5 | 21.511 | 11.09 | −1.470 | 0.08 | 7.385 | 45.82 | 7.02 | −101.61 | −249.07 | yes |

The static energy is fitted by a third-order Birch–Murnaghan curve, which gives the calculated pressures within 0.03 GPa, and the phonons' free energy by a parabola, which misses it at 300 K by at most 0.013 meV per atom. Their sum F is least at the equilibrium volume. There B = V·∂²F/∂V², α = (∂s/∂V)/B with s the entropy, and Cp = Cv + T·V·B·α².

| T (K) | Volume (Å³/atom) | B (GPa) | α volume (10⁻⁶/K) | The same to first order | Cp (J/(K mol of atoms)) |
| --- | --- | --- | --- | --- | --- |
| 0 | 19.7570 | 29.8 | 0.0 | 0.0 | 0.000 |
| 50 | 19.7621 | 29.7 | 11.9 | 11.9 | 3.844 |
| 75 | 19.7698 | 29.6 | 18.7 | 18.8 | 7.438 |
| 100 | 19.7800 | 29.5 | 24.1 | 24.5 | 10.806 |
| 125 | 19.7934 | 29.3 | 28.3 | 28.8 | 13.604 |
| 150 | 19.8081 | 29.2 | 31.3 | 31.9 | 15.809 |
| 200 | 19.8413 | 28.9 | 35.2 | 36.0 | 18.848 |
| 250 | 19.8771 | 28.7 | 37.3 | 38.2 | 20.704 |
| 300 | 19.9147 | 28.4 | 38.5 | 39.6 | 21.890 |
| 350 | 19.9537 | 28.1 | 39.1 | 40.5 | 22.684 |
| 400 | 19.9926 | 27.9 | 39.5 | 41.1 | 23.239 |
| 450 | 20.0322 | 27.7 | 39.6 | 41.6 | 23.642 |
| 500 | 20.0724 | 27.4 | 39.6 | 41.9 | 23.944 |
| 600 | 20.1516 | 27.0 | 39.4 | 42.3 | 24.360 |
| 700 | 20.2308 | 26.7 | 38.8 | 42.5 | 24.629 |
| 800 | 20.3087 | 26.4 | 38.2 | 42.7 | 24.814 |
| 900 | 20.3853 | 26.2 | 37.3 | 42.8 | 24.946 |
| 1000 | 20.4606 | 26.0 | 36.4 | 42.9 | 25.043 |

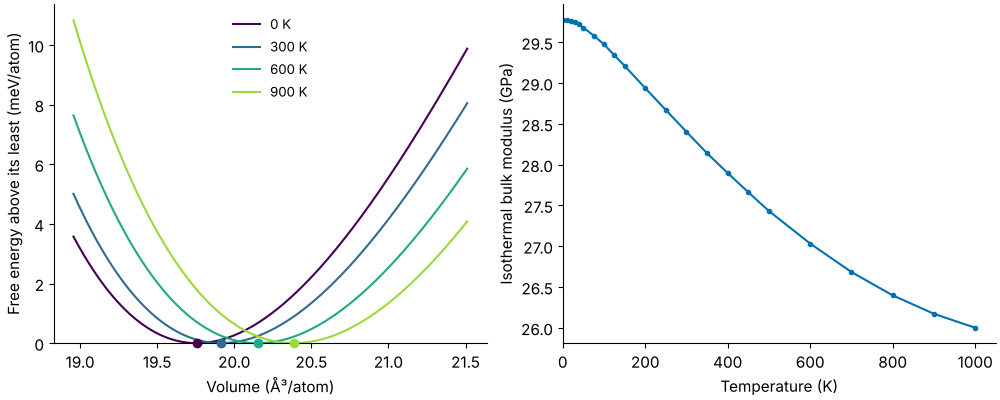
The fitted quasi-harmonic free energy of ordering F2-1 against volume, each curve measured from its own lowest value, with a dot on each minimum that lies inside the range (left). The bulk modulus is the curvature at the minimum (right).

#### Error bars

The first-order calculation was repeated with a supercell of 784 atoms, a mesh of 6×6×4 and strains of ±1.0%. Its lowest mode is 0.31 THz. At 300 K the two runs give the following.

| Run | α along a (10⁻⁶/K) | along b | along c | α volume | γ = αBV/Cv | Static B (GPa) | Cp (J/(K mol of atoms)) | Entropy (J/(K mol of atoms)) |
| --- | --- | --- | --- | --- | --- | --- | --- | --- |
| Main | 13.76 | 16.64 | 12.25 | 39.64 | 0.65 | 30.27 | 21.89 | 25.17 |
| Repeated | 13.58 | 16.66 | 12.19 | 39.48 | 0.65 | 30.34 | 21.89 | 25.17 |

The fit over volume was repeated without an outer volume.

| Fit | B (GPa) | α volume (10⁻⁶/K) |
| --- | --- | --- |
| All volumes | 28.40 | 38.45 |
| Without the smallest | 28.66 | 38.31 |
| Without the largest | 28.31 | 38.59 |

| Value | Source | Arithmetic | Change |
| --- | --- | --- | --- |
| Volume expansion, first order (10⁻⁶/K) | supercell, mesh and strain | 39.48 − 39.64 | −0.16 |
| Volume expansion, first order (10⁻⁶/K) | the two theories | 38.45 − 39.64 | −1.19 |
| Volume expansion, quasi-harmonic over volume (10⁻⁶/K) | the two theories | 39.64 − 38.45 | 1.19 |
| Volume expansion, quasi-harmonic over volume (10⁻⁶/K) | the fit's range | 38.31 − 38.45 | −0.14 |
| Grüneisen parameter, αBV/Cv | supercell, mesh and strain | 0.65 − 0.65 | 0.00 |
| Grüneisen parameter, αBV/Cv | the two theories | −1.19 × 0.0165, which is BV/Cv in 10⁶ K | −0.02 |
| Cp (J/(K mol of atoms)) | supercell, mesh and strain | 21.89 − 21.89 | 0.00 |
| Cp (J/(K mol of atoms)) | the expansion's bar | 2 × 1.20/39.64 × 0.19, which is Cp − Cv | 0.01 |
| Vibrational entropy (J/(K mol of atoms)) | supercell, mesh and strain | 25.17 − 25.17 | 0.00 |
| Static bulk modulus (GPa) | supercell, mesh and strain | 30.34 − 30.27 | 0.07 |
| Bulk modulus, quasi-harmonic over volume (GPa) | the fit's range | 28.66 − 28.40 | 0.26 |

A value's bar is the root of the sum of the squares of its changes, and at least one in the last place that is printed.

### Ordering F2-7

The ordering (P1, 56 atoms) was taken from DFT and relaxed again in the learned potential, since phonons need a structure at rest in the forces that are used. Its volume went from 19.938 to 19.616 Å³ per atom, a change of −1.6%, and the furthest that an atom moved within the cell was 0.046 Å. The conventional cell is then a = 9.488, b = 10.731 and c = 12.193 Å, with α = 108.2°, β = 97.8° and γ = 106.1°.

The force constants come from moving each of the 56 atoms of the primitive cell by ±0.02 Å along three axes, in a supercell of 2184 atoms whose shortest repeat is 36.5 Å. On a mesh of 8×6×6 wave vectors, which avoids Γ, the frequencies reach 17.07 THz and average 7.57 THz. The lowest is 0.25 THz, so none is imaginary.

The mesh's modes are spread as follows, per atom of the crystal. Each mode is divided among the elements by their shares of its kinetic energy.

| Frequency (THz) | All | P | S | Cl | Ti | V | Nb | Ta |
| --- | --- | --- | --- | --- | --- | --- | --- | --- |
| 0.00 to 0.57 | 0.0026 | 0.0001 | 0.0011 | 0.0003 | 0.0004 | 0.0001 | 0.0002 | 0.0004 |
| 0.57 to 1.14 | 0.0193 | 0.0006 | 0.0083 | 0.0023 | 0.0029 | 0.0008 | 0.0014 | 0.0031 |
| 1.14 to 1.71 | 0.0465 | 0.0013 | 0.0202 | 0.0050 | 0.0066 | 0.0017 | 0.0031 | 0.0087 |
| 1.71 to 2.28 | 0.0584 | 0.0019 | 0.0248 | 0.0070 | 0.0083 | 0.0021 | 0.0036 | 0.0107 |
| 2.28 to 2.84 | 0.0889 | 0.0038 | 0.0353 | 0.0118 | 0.0104 | 0.0036 | 0.0073 | 0.0167 |
| 2.84 to 3.41 | 0.1628 | 0.0040 | 0.0773 | 0.0232 | 0.0272 | 0.0059 | 0.0071 | 0.0182 |
| 3.41 to 3.98 | 0.1627 | 0.0030 | 0.0739 | 0.0271 | 0.0321 | 0.0074 | 0.0095 | 0.0097 |
| 3.98 to 4.55 | 0.1858 | 0.0038 | 0.0877 | 0.0293 | 0.0344 | 0.0098 | 0.0121 | 0.0086 |
| 4.55 to 5.12 | 0.1482 | 0.0025 | 0.0549 | 0.0434 | 0.0280 | 0.0084 | 0.0077 | 0.0031 |
| 5.12 to 5.69 | 0.1616 | 0.0070 | 0.0621 | 0.0528 | 0.0204 | 0.0125 | 0.0042 | 0.0025 |
| 5.69 to 6.26 | 0.1060 | 0.0067 | 0.0473 | 0.0372 | 0.0105 | 0.0021 | 0.0016 | 0.0007 |
| 6.26 to 6.83 | 0.1365 | 0.0030 | 0.0604 | 0.0640 | 0.0067 | 0.0014 | 0.0006 | 0.0004 |
| 6.83 to 7.40 | 0.1668 | 0.0067 | 0.1043 | 0.0391 | 0.0088 | 0.0054 | 0.0013 | 0.0011 |
| 7.40 to 7.96 | 0.2085 | 0.0015 | 0.1556 | 0.0220 | 0.0115 | 0.0122 | 0.0026 | 0.0030 |
| 7.96 to 8.53 | 0.2267 | 0.0021 | 0.1651 | 0.0148 | 0.0212 | 0.0137 | 0.0048 | 0.0050 |
| 8.53 to 9.10 | 0.1648 | 0.0012 | 0.1147 | 0.0138 | 0.0217 | 0.0057 | 0.0023 | 0.0054 |
| 9.10 to 9.67 | 0.1797 | 0.0019 | 0.1076 | 0.0170 | 0.0361 | 0.0063 | 0.0064 | 0.0045 |
| 9.67 to 10.24 | 0.1849 | 0.0018 | 0.1008 | 0.0125 | 0.0494 | 0.0037 | 0.0149 | 0.0018 |
| 10.24 to 10.81 | 0.1270 | 0.0006 | 0.0826 | 0.0027 | 0.0307 | 0.0021 | 0.0069 | 0.0014 |
| 10.81 to 11.38 | 0.1028 | 0.0011 | 0.0746 | 0.0018 | 0.0190 | 0.0007 | 0.0044 | 0.0012 |
| 11.38 to 11.95 | 0.0728 | 0.0004 | 0.0422 | 0.0006 | 0.0241 | 0.0006 | 0.0045 | 0.0004 |
| 11.95 to 12.52 | 0.0258 | 0.0076 | 0.0142 | 0.0001 | 0.0037 | 0.0001 | 0.0000 | 0.0000 |
| 12.52 to 13.09 | 0.0456 | 0.0084 | 0.0242 | 0.0004 | 0.0121 | 0.0004 | 0.0001 | 0.0000 |
| 13.09 to 13.65 | 0.0250 | 0.0119 | 0.0122 | 0.0001 | 0.0007 | 0.0001 | 0.0000 | 0.0000 |
| 13.65 to 14.22 | 0.0474 | 0.0245 | 0.0221 | 0.0001 | 0.0003 | 0.0002 | 0.0001 | 0.0000 |
| 15.93 to 16.50 | 0.0179 | 0.0000 | 0.0176 | 0.0000 | 0.0002 | 0.0000 | 0.0000 | 0.0001 |
| 16.50 to 17.07 | 0.1250 | 0.0000 | 0.1234 | 0.0000 | 0.0011 | 0.0000 | 0.0003 | 0.0002 |

#### Heat capacity and entropy

With x = hν/kT, a mode adds k·x²eˣ/(eˣ − 1)² to the heat capacity, k[x/(eˣ − 1) − ln(1 − e⁻ˣ)] to the entropy, and hν/2 + kT ln(1 − e⁻ˣ) to the free energy. These are averaged over the mesh, and given per atom. The mean square frequency is 70.41 THz², which corresponds to a Debye temperature of (h/k)·√(5⟨ν²⟩/3) = 520 K.

| T (K) | Free energy (meV) | Energy (meV) | Entropy (k) | Cv (k) | Cv (J/(g K)) |
| --- | --- | --- | --- | --- | --- |
| 0 | 46.99 | 46.99 | 0.0000 | 0.0000 | 0.0000 |
| 30 | 46.94 | 47.11 | 0.0656 | 0.1623 | 0.0314 |
| 40 | 46.86 | 47.31 | 0.1306 | 0.3007 | 0.0582 |
| 50 | 46.71 | 47.63 | 0.2146 | 0.4605 | 0.0892 |
| 75 | 45.97 | 49.09 | 0.4823 | 0.8912 | 0.1726 |
| 100 | 44.60 | 51.45 | 0.7954 | 1.2948 | 0.2508 |
| 125 | 42.53 | 54.62 | 1.1216 | 1.6295 | 0.3156 |
| 150 | 39.77 | 58.42 | 1.4430 | 1.8928 | 0.3666 |
| 200 | 32.24 | 67.42 | 2.0414 | 2.2542 | 0.4366 |
| 250 | 22.28 | 77.64 | 2.5699 | 2.4735 | 0.4791 |
| 300 | 10.19 | 88.62 | 3.0341 | 2.6124 | 0.5060 |
| 350 | −3.79 | 100.09 | 3.4442 | 2.7044 | 0.5238 |
| 400 | −19.43 | 111.89 | 3.8097 | 2.7680 | 0.5361 |
| 450 | −36.57 | 123.92 | 4.1385 | 2.8134 | 0.5449 |
| 500 | −55.05 | 136.11 | 4.4367 | 2.8469 | 0.5514 |
| 600 | −95.60 | 160.86 | 4.9601 | 2.8918 | 0.5601 |
| 700 | −140.32 | 185.91 | 5.4081 | 2.9197 | 0.5655 |
| 800 | −188.64 | 211.15 | 5.7993 | 2.9381 | 0.5691 |
| 900 | −240.14 | 236.53 | 6.1461 | 2.9508 | 0.5715 |
| 1000 | −294.47 | 262.00 | 6.4575 | 2.9600 | 0.5733 |

#### Stiffness

The cell was strained by ±0.6% in each of the six Voigt directions, with shears as engineering strains, and its atoms were relaxed each time. x, y and z are the Cartesian axes in which the conventional cell's unit vectors are a = (1.000, 0.005, −0.001), b = (−0.282, 0.959, −0.001), c = (−0.134, −0.365, 0.921). Stresses are in GPa, and positive in tension.

| Strain | xx | yy | zz | yz | xz | xy | Energy (meV/atom) | Largest shift (Å) |
| --- | --- | --- | --- | --- | --- | --- | --- | --- |
| +xx | 0.289 | 0.115 | 0.104 | 0.039 | 0.030 | 0.041 | 0.108 | 0.023 |
| −xx | −0.330 | −0.122 | −0.109 | −0.037 | −0.036 | −0.041 | 0.121 | 0.022 |
| +yy | 0.116 | 0.361 | 0.138 | −0.014 | 0.014 | 0.080 | 0.137 | 0.019 |
| −yy | −0.121 | −0.387 | −0.148 | 0.024 | −0.015 | −0.077 | 0.143 | 0.019 |
| +zz | 0.102 | 0.138 | 0.620 | 0.095 | 0.065 | 0.034 | 0.231 | 0.014 |
| −zz | −0.111 | −0.147 | −0.636 | −0.101 | −0.064 | −0.037 | 0.235 | 0.014 |
| +yz | 0.036 | −0.021 | 0.096 | 0.215 | 0.079 | 0.016 | 0.081 | 0.013 |
| −yz | −0.039 | 0.016 | −0.100 | −0.214 | −0.079 | −0.016 | 0.081 | 0.013 |
| +xz | 0.031 | 0.012 | 0.062 | 0.078 | 0.153 | 0.036 | 0.059 | 0.015 |
| −xz | −0.036 | −0.016 | −0.067 | −0.080 | −0.150 | −0.033 | 0.058 | 0.015 |
| +xy | 0.039 | 0.076 | 0.034 | 0.016 | 0.035 | 0.134 | 0.049 | 0.012 |
| −xy | −0.043 | −0.081 | −0.037 | −0.015 | −0.034 | −0.133 | 0.049 | 0.012 |

Each column of the stiffness is the difference between two such stresses over 0.012. So C₁₁ = (0.289 − (−0.330))/0.012 = 51.6 GPa. Making the matrix symmetric and giving it the relaxed structure's symmetry changes no entry by more than 0.1 GPa.

| C (GPa) | xx | yy | zz | yz | xz | xy |
| --- | --- | --- | --- | --- | --- | --- |
| xx | 51.6 | 19.7 | 17.7 | 6.3 | 5.6 | 6.8 |
| yy | 19.7 | 62.3 | 23.8 | −3.1 | 2.4 | 13.1 |
| zz | 17.7 | 23.8 | 104.7 | 16.4 | 10.7 | 5.9 |
| yz | 6.3 | −3.1 | 16.4 | 35.7 | 13.1 | 2.6 |
| xz | 5.6 | 2.4 | 10.7 | 13.1 | 25.3 | 5.8 |
| xy | 6.8 | 13.1 | 5.9 | 2.6 | 5.8 | 22.2 |

Its least eigenvalue is 14.4 GPa, so it resists every strain. Its inverse is the compliance S, and one over the sum of S's upper left nine entries is the static bulk modulus under even pressure, 30.8 GPa.

#### Grüneisen parameters

The force constants were calculated again in each of the twelve strained cells. A mode with eigenvector e and angular frequency ω then has γᵢ = −⟨e|∂D/∂εᵢ|e⟩/(2ω²) = −∂ln ω/∂εᵢ, where D is the dynamical matrix, and its volume parameter is the mean of γ along x, y and z. The optical modes at Γ are these. Modes within 0.005 THz share their mean. No separate long-range electric term is added to the phonons, so the splitting of longitudinal from transverse optical modes is missing at Γ and rough near it.

| Mode | THz | Mostly | γ xx | γ yy | γ zz | γ volume |
| --- | --- | --- | --- | --- | --- | --- |
| 4 | 1.84 | S 52% | 1.38 | 1.91 | 1.53 | 1.61 |
| 5 | 2.22 | S 35% | 1.09 | 1.06 | 1.27 | 1.14 |
| 6 | 2.25 | Ta 41% | 0.84 | 1.12 | 1.92 | 1.29 |
| 7 | 2.32 | S 41% | 1.25 | 0.88 | 1.23 | 1.12 |
| 8 | 2.38 | S 46% | 0.60 | 2.14 | 0.87 | 1.21 |
| 9 | 2.43 | S 39% | 1.25 | 0.87 | 0.88 | 1.00 |
| 10 | 2.46 | S 44% | 0.87 | 1.73 | 1.38 | 1.33 |
| 11 | 2.52 | S 40% | 1.15 | 1.19 | 1.08 | 1.14 |
| 12 | 2.59 | S 46% | 0.88 | 1.92 | 1.56 | 1.45 |
| 13 | 2.77 | S 37% | 0.69 | 0.49 | 0.73 | 0.64 |
| 14 | 2.81 | S 42% | 0.80 | 1.14 | 1.03 | 0.99 |
| 15 | 3.05 | S 51% | 0.77 | 1.36 | 0.55 | 0.89 |
| 16 | 3.15 | S 43% | 0.37 | 0.89 | 0.63 | 0.63 |
| 17 | 3.19 | S 38% | 0.63 | 1.68 | 0.87 | 1.06 |
| 18 | 3.23 | S 64% | 0.75 | 1.63 | 0.39 | 0.92 |
| 19 | 3.25 | S 41% | 0.68 | 1.29 | 0.47 | 0.81 |
| 20 | 3.30 | S 50% | 0.84 | 1.12 | 0.40 | 0.79 |
| 21 | 3.36 | S 62% | 0.74 | 1.77 | 0.65 | 1.05 |
| 22 | 3.40 | S 47% | 1.02 | 1.26 | 0.97 | 1.08 |
| 23 | 3.44 | S 50% | 0.91 | 1.10 | 0.51 | 0.84 |
| 24 | 3.49 | S 58% | 0.61 | 1.02 | 0.67 | 0.77 |
| 25 | 3.55 | S 49% | 0.60 | 1.01 | 0.85 | 0.82 |
| 26 | 3.64 | S 39% | 0.82 | 0.92 | 0.75 | 0.83 |
| 27 | 3.72 | S 33% | 0.61 | 1.32 | 1.09 | 1.01 |
| 28 | 3.89 | S 44% | 0.75 | 0.81 | 0.69 | 0.75 |
| 29 | 3.95 | S 36% | 0.60 | 0.77 | 0.74 | 0.70 |
| 30 | 4.00 | S 50% | 0.71 | 0.74 | 0.81 | 0.75 |
| 31 | 4.06 | S 47% | 0.68 | 0.84 | 0.52 | 0.68 |
| 32 | 4.11 | S 55% | 0.77 | 1.00 | 0.58 | 0.78 |
| 33 | 4.17 | S 58% | 0.71 | 1.12 | 0.62 | 0.82 |
| 34 | 4.20 | S 42% | 0.95 | 0.87 | 0.77 | 0.86 |
| 35 | 4.24 | S 36% | 0.66 | 1.14 | 0.59 | 0.80 |
| 36 | 4.27 | S 49% | 0.75 | 0.95 | 0.84 | 0.85 |
| 37 | 4.31 | S 52% | 0.56 | 1.06 | 1.05 | 0.89 |
| 38 | 4.43 | S 33% | 0.47 | 0.54 | 0.87 | 0.63 |
| 39 | 4.48 | S 47% | 0.81 | 0.80 | 1.12 | 0.91 |
| 40 | 4.52 | S 34% | 0.71 | 0.74 | 0.64 | 0.69 |
| 41 | 4.56 | S 32% | 0.55 | 0.81 | 0.79 | 0.72 |
| 42 | 4.69 | Cl 43% | 0.68 | 0.47 | 0.39 | 0.52 |
| 43 | 4.70 | S 50% | 0.88 | 0.89 | 0.77 | 0.85 |
| 44 | 4.77 | S 45% | 0.81 | 0.92 | 0.70 | 0.81 |
| 45 | 4.83 | Cl 47% | 0.87 | 0.30 | 0.55 | 0.57 |
| 46 | 4.85 | S 38% | 0.74 | 1.12 | 0.57 | 0.81 |
| 47 | 4.92 | S 39% | 0.53 | 0.94 | 0.72 | 0.73 |
| 48 | 4.96 | S 44% | 0.53 | 0.71 | 1.01 | 0.75 |
| 49 | 5.13 | Cl 33% | 0.62 | 1.04 | 0.51 | 0.72 |
| 50 | 5.16 | S 43% | 0.53 | 0.90 | 0.87 | 0.76 |
| 51 | 5.26 | S 39% | 0.42 | 0.84 | 0.72 | 0.66 |
| 52 | 5.31 | Cl 45% | 0.43 | 0.96 | 0.84 | 0.74 |
| 53 | 5.43 | S 46% | 0.65 | 0.23 | 0.75 | 0.54 |
| 54 | 5.45 | S 67% | 0.73 | 0.73 | 1.46 | 0.97 |
| 55 | 5.48 | S 58% | 0.71 | 0.77 | 1.30 | 0.93 |
| 56 | 5.50 | S 38% | 0.45 | 0.86 | 0.84 | 0.72 |
| 57 | 5.58 | Cl 69% | 0.44 | 0.96 | 0.38 | 0.59 |
| 58 | 5.60 | Cl 45% | 0.72 | 0.84 | 0.49 | 0.68 |
| 59 | 5.64 | Cl 51% | 0.57 | 0.95 | 0.74 | 0.75 |
| 60 | 5.73 | Cl 63% | 0.41 | 1.21 | 0.54 | 0.72 |
| 61 | 5.77 | S 49% | 0.57 | 0.67 | 0.80 | 0.68 |
| 62 | 6.05 | S 47% | 0.57 | 0.67 | 0.60 | 0.61 |
| 63 | 6.06 | S 88% | 0.93 | 1.01 | 1.33 | 1.09 |
| 64 | 6.17 | Cl 44% | 0.37 | 0.20 | 0.34 | 0.30 |
| 65 | 6.30 | Cl 84% | 0.49 | 0.30 | 1.46 | 0.75 |
| 66 | 6.37 | S 51% | 0.59 | 0.69 | 0.89 | 0.72 |
| 67 | 6.54 | S 72% | 0.47 | 0.83 | 0.83 | 0.71 |
| 68 | 6.61 | Cl 47% | 0.56 | 0.58 | 1.15 | 0.76 |
| 69 | 6.65 | Cl 51% | 0.71 | 0.51 | 1.28 | 0.83 |
| 70 | 6.67 | Cl 54% | 0.69 | 0.62 | 1.30 | 0.87 |
| 71 | 6.73 | Cl 50% | 0.72 | 0.61 | 1.05 | 0.80 |
| 72 | 6.76 | Cl 49% | 0.59 | 0.39 | 1.29 | 0.75 |
| 73 | 6.85 | S 55% | 0.55 | 0.72 | 0.83 | 0.70 |
| 74 | 7.00 | S 66% | 0.60 | 0.84 | 0.84 | 0.76 |
| 75 | 7.02 | S 70% | 0.66 | 0.42 | 1.21 | 0.76 |
| 76 | 7.14 | S 76% | 0.52 | 0.80 | 0.94 | 0.76 |
| 77 | 7.16 | S 78% | 0.61 | 0.74 | 1.11 | 0.82 |
| 78 | 7.20 | S 56% | 0.55 | 0.45 | 1.09 | 0.70 |
| 79 | 7.27 | S 55% | 0.69 | 0.79 | 0.96 | 0.81 |
| 80 | 7.30 | S 68% | 0.64 | 0.72 | 1.24 | 0.87 |
| 81 | 7.37 | S 83% | 0.56 | 0.56 | 1.02 | 0.71 |
| 82 | 7.44 | S 45% | 0.55 | 0.59 | 1.45 | 0.87 |
| 83 | 7.47 | S 78% | 0.62 | 0.71 | 1.39 | 0.91 |
| 84 | 7.53 | S 75% | 0.62 | 0.76 | 1.10 | 0.83 |
| 85 | 7.57 | S 81% | 0.62 | 0.55 | 1.03 | 0.73 |
| 86 | 7.60 | S 76% | 0.54 | 0.73 | 0.94 | 0.74 |
| 87 | 7.65 | S 83% | 0.39 | 0.76 | 0.90 | 0.68 |
| 88 | 7.69 | S 62% | 0.71 | 0.80 | 1.04 | 0.85 |
| 89 | 7.75 | S 71% | 0.46 | 0.89 | 1.07 | 0.81 |
| 90 | 7.85 | S 83% | 0.60 | 0.73 | 1.28 | 0.87 |
| 91 | 7.87 | S 81% | 0.68 | 0.90 | 1.11 | 0.90 |
| 92 | 7.88 | S 89% | 0.70 | 0.70 | 1.20 | 0.87 |
| 93 | 7.92 | S 58% | 0.80 | 0.77 | 0.84 | 0.80 |
| 94 | 8.02 | S 52% | 0.71 | 0.61 | 1.04 | 0.79 |
| 95 | 8.07 | S 82% | 0.59 | 0.45 | 1.06 | 0.70 |
| 96 | 8.16 | S 80% | 0.44 | 0.68 | 1.16 | 0.76 |
| 97 | 8.17 | S 68% | 0.60 | 0.70 | 1.00 | 0.77 |
| 98 | 8.23 | S 77% | 0.63 | 0.58 | 1.24 | 0.81 |
| 99 | 8.24 | S 78% | 0.46 | 0.48 | 1.18 | 0.71 |
| 100 | 8.28 | S 63% | 0.42 | 0.34 | 0.98 | 0.58 |
| 101 | 8.33 | S 71% | 0.46 | 0.52 | 1.02 | 0.67 |
| 102 | 8.36 | S 76% | 0.43 | 0.41 | 1.29 | 0.71 |
| 103 | 8.38 | S 72% | 0.61 | 0.75 | 0.79 | 0.72 |
| 104 | 8.44 | S 74% | 0.49 | 0.50 | 1.50 | 0.83 |
| 105 | 8.46 | S 64% | 0.59 | 0.63 | 0.66 | 0.62 |
| 106 | 8.50 | S 81% | 0.64 | 0.63 | 1.10 | 0.79 |
| 107 | 8.58 | S 72% | 0.56 | 0.55 | 1.14 | 0.75 |
| 108 | 8.62 | S 81% | 0.69 | 0.57 | 1.20 | 0.82 |
| 109 | 8.71 | S 79% | 0.44 | 0.42 | 0.77 | 0.54 |
| 110 | 8.78 | S 69% | 0.46 | 0.51 | 0.90 | 0.62 |
| 111 | 8.83 | S 74% | 0.58 | 0.53 | 0.95 | 0.69 |
| 112 | 8.88 | S 72% | 0.66 | 0.57 | 1.03 | 0.75 |
| 113 | 8.96 | S 71% | 0.49 | 0.56 | 0.98 | 0.68 |
| 114 | 9.02 | S 48% | 0.46 | 0.63 | 0.83 | 0.64 |
| 115 | 9.11 | S 68% | 0.48 | 0.64 | 1.09 | 0.74 |
| 116 | 9.19 | S 70% | 0.47 | 0.50 | 0.83 | 0.60 |
| 117 | 9.23 | S 68% | 0.32 | 0.38 | 0.67 | 0.45 |
| 118 | 9.32 | S 54% | 0.61 | 0.69 | 0.43 | 0.58 |
| 119 | 9.38 | S 43% | 0.43 | 0.50 | 0.82 | 0.58 |
| 120 | 9.47 | S 66% | 0.57 | 0.49 | 0.88 | 0.65 |
| 121 | 9.50 | S 59% | 0.37 | 0.51 | 0.79 | 0.56 |
| 122 | 9.55 | S 64% | 0.46 | 0.42 | 0.91 | 0.60 |
| 123 | 9.62 | S 63% | 0.41 | 0.37 | 0.91 | 0.56 |
| 124 | 9.63 | S 60% | 0.48 | 0.55 | 0.73 | 0.59 |
| 125 | 9.66 | S 53% | 0.47 | 0.49 | 0.76 | 0.57 |
| 126 | 9.71 | S 51% | 0.47 | 0.56 | 0.90 | 0.64 |
| 127 | 9.75 | S 52% | 0.43 | 0.43 | 1.10 | 0.66 |
| 128 | 9.78 | S 51% | 0.39 | 0.61 | 0.82 | 0.61 |
| 129 | 9.90 | S 61% | 0.39 | 0.52 | 0.93 | 0.62 |
| 130 | 9.96 | S 47% | 0.36 | 0.65 | 0.62 | 0.54 |
| 131 | 9.99 | S 49% | 0.49 | 0.45 | 1.01 | 0.65 |
| 132 | 10.03 | S 47% | 0.38 | 0.41 | 0.83 | 0.54 |
| 133 | 10.06 | S 55% | 0.39 | 0.52 | 1.02 | 0.64 |
| 134 | 10.17 | S 65% | 0.46 | 0.40 | 0.61 | 0.49 |
| 135 | 10.22 | S 61% | 0.36 | 0.54 | 0.93 | 0.61 |
| 136 | 10.29 | S 59% | 0.46 | 0.73 | 0.74 | 0.64 |
| 137 | 10.32 | S 62% | 0.37 | 0.81 | 0.82 | 0.67 |
| 138 | 10.49 | S 59% | 0.44 | 0.56 | 0.94 | 0.65 |
| 139 | 10.57 | S 56% | 0.48 | 0.50 | 0.90 | 0.63 |
| 140 | 10.60 | S 70% | 0.31 | 0.97 | 0.74 | 0.67 |
| 141 | 10.65 | S 70% | 0.39 | 0.69 | 0.79 | 0.62 |
| 142 | 10.70 | S 65% | 0.46 | 0.59 | 0.80 | 0.62 |
| 143 | 10.82 | S 71% | 0.33 | 0.85 | 0.55 | 0.58 |
| 144 | 10.91 | S 76% | 0.32 | 0.88 | 0.66 | 0.62 |
| 145 | 11.10 | S 76% | 0.22 | 0.75 | 0.47 | 0.48 |
| 146 | 11.17 | S 79% | 0.27 | 1.13 | 0.55 | 0.65 |
| 147 | 11.21 | S 73% | 0.29 | 0.94 | 0.65 | 0.62 |
| 148 | 11.29 | S 70% | 0.26 | 0.75 | 0.60 | 0.54 |
| 149 | 11.58 | S 52% | 0.44 | 0.39 | 0.90 | 0.58 |
| 150 | 11.61 | S 62% | 0.39 | 0.43 | 0.72 | 0.51 |
| 151 | 11.88 | S 55% | 0.35 | 0.20 | 0.66 | 0.40 |
| 152 | 11.90 | S 61% | 0.32 | 0.38 | 0.61 | 0.44 |
| 153 | 12.37 | S 54% | −0.11 | 0.85 | 0.21 | 0.31 |
| 154 | 12.47 | S 58% | 0.29 | 0.18 | 0.53 | 0.33 |
| 155 | 12.62 | S 52% | −0.03 | 0.85 | 0.26 | 0.36 |
| 156 | 13.02 | S 51% | 0.23 | 0.15 | 0.56 | 0.32 |
| 157 | 13.45 | P 50% | −0.01 | 0.01 | 0.78 | 0.26 |
| 158 | 13.67 | P 49% | 0.01 | −0.04 | 0.91 | 0.29 |
| 159 | 13.91 | P 52% | 0.29 | 0.28 | 0.52 | 0.37 |
| 160 | 14.13 | P 52% | 0.29 | 0.18 | 0.48 | 0.32 |
| 161 | 16.43 | S 99% | 0.07 | −0.02 | −0.01 | 0.01 |
| 162 | 16.53 | S 99% | 0.00 | −0.01 | −0.04 | −0.02 |
| 163 | 16.63 | S 99% | 0.02 | −0.08 | −0.07 | −0.04 |
| 164 | 16.67 | S 99% | 0.02 | −0.04 | −0.05 | −0.02 |
| 165 | 16.78 | S 99% | 0.01 | 0.04 | 0.00 | 0.01 |
| 166 | 16.84 | S 99% | 0.07 | −0.05 | −0.08 | −0.02 |
| 167 | 16.96 | S 98% | 0.01 | 0.06 | 0.02 | 0.03 |
| 168 | 17.07 | S 98% | 0.07 | −0.01 | −0.02 | 0.01 |

Over the whole mesh, with the branches numbered by frequency at each wave vector:

| Branch | Range (THz) | Mean γ | Its standard deviation | Heat capacity at 300 K (k) | Mostly |
| --- | --- | --- | --- | --- | --- |
| 1 | 0.25 to 1.33 | 2.93 | 0.73 | 0.998 | S 43% |
| 2 | 0.32 to 1.45 | 2.46 | 0.95 | 0.997 | S 43% |
| 3 | 0.40 to 1.65 | 2.44 | 1.07 | 0.996 | S 43% |
| 4 | 1.43 to 1.84 | 1.70 | 0.35 | 0.994 | S 45% |
| 5 | 1.63 to 2.20 | 1.44 | 0.39 | 0.993 | S 43% |
| 6 | 1.75 to 2.25 | 1.31 | 0.32 | 0.992 | S 43% |
| 7 | 1.94 to 2.31 | 1.27 | 0.31 | 0.990 | S 40% |
| 8 | 2.19 to 2.44 | 1.37 | 0.30 | 0.988 | S 37% |
| 9 | 2.32 to 2.57 | 1.40 | 0.19 | 0.987 | S 37% |
| 10 | 2.41 to 2.72 | 1.16 | 0.20 | 0.986 | S 39% |
| 11 | 2.53 to 2.83 | 1.12 | 0.21 | 0.985 | S 41% |
| 12 | 2.59 to 2.93 | 1.08 | 0.21 | 0.984 | S 43% |
| 13 | 2.76 to 2.99 | 0.94 | 0.19 | 0.982 | S 40% |
| 14 | 2.83 to 3.05 | 0.92 | 0.16 | 0.981 | S 41% |
| 15 | 2.95 to 3.11 | 0.95 | 0.16 | 0.980 | S 43% |
| 16 | 3.05 to 3.18 | 0.93 | 0.14 | 0.980 | S 47% |
| 17 | 3.09 to 3.22 | 0.87 | 0.13 | 0.979 | S 49% |
| 18 | 3.15 to 3.28 | 0.84 | 0.12 | 0.978 | S 51% |
| 19 | 3.19 to 3.34 | 0.88 | 0.10 | 0.977 | S 50% |
| 20 | 3.24 to 3.38 | 0.87 | 0.10 | 0.977 | S 51% |
| 21 | 3.30 to 3.43 | 0.88 | 0.07 | 0.976 | S 54% |
| 22 | 3.37 to 3.48 | 0.92 | 0.09 | 0.975 | S 52% |
| 23 | 3.41 to 3.58 | 0.89 | 0.12 | 0.975 | S 50% |
| 24 | 3.46 to 3.63 | 0.93 | 0.12 | 0.974 | S 48% |
| 25 | 3.52 to 3.65 | 0.93 | 0.09 | 0.973 | S 45% |
| 26 | 3.59 to 3.71 | 0.86 | 0.08 | 0.972 | S 43% |
| 27 | 3.68 to 3.78 | 0.83 | 0.09 | 0.971 | S 43% |
| 28 | 3.77 to 3.90 | 0.83 | 0.10 | 0.969 | S 45% |
| 29 | 3.81 to 3.96 | 0.77 | 0.11 | 0.968 | S 43% |
| 30 | 3.87 to 4.01 | 0.72 | 0.09 | 0.967 | S 42% |
| 31 | 3.94 to 4.06 | 0.78 | 0.06 | 0.967 | S 43% |
| 32 | 3.98 to 4.13 | 0.77 | 0.07 | 0.966 | S 46% |
| 33 | 4.05 to 4.15 | 0.78 | 0.06 | 0.965 | S 51% |
| 34 | 4.09 to 4.20 | 0.81 | 0.07 | 0.964 | S 52% |
| 35 | 4.13 to 4.24 | 0.79 | 0.05 | 0.963 | S 49% |
| 36 | 4.18 to 4.35 | 0.78 | 0.06 | 0.962 | S 46% |
| 37 | 4.21 to 4.40 | 0.81 | 0.06 | 0.961 | S 47% |
| 38 | 4.29 to 4.45 | 0.78 | 0.06 | 0.960 | S 46% |
| 39 | 4.32 to 4.51 | 0.77 | 0.06 | 0.959 | S 46% |
| 40 | 4.37 to 4.56 | 0.78 | 0.07 | 0.958 | S 45% |
| 41 | 4.44 to 4.64 | 0.75 | 0.07 | 0.957 | S 43% |
| 42 | 4.49 to 4.70 | 0.72 | 0.07 | 0.956 | S 44% |
| 43 | 4.55 to 4.74 | 0.73 | 0.08 | 0.955 | S 38% |
| 44 | 4.59 to 4.79 | 0.78 | 0.07 | 0.954 | S 42% |
| 45 | 4.71 to 4.83 | 0.70 | 0.07 | 0.953 | S 35% |
| 46 | 4.76 to 4.88 | 0.69 | 0.08 | 0.952 | Cl 36% |
| 47 | 4.81 to 4.94 | 0.71 | 0.07 | 0.951 | S 36% |
| 48 | 4.85 to 5.00 | 0.72 | 0.05 | 0.949 | S 38% |
| 49 | 5.01 to 5.15 | 0.73 | 0.05 | 0.947 | Cl 35% |
| 50 | 5.08 to 5.21 | 0.73 | 0.04 | 0.945 | Cl 36% |
| 51 | 5.14 to 5.28 | 0.76 | 0.06 | 0.944 | S 35% |
| 52 | 5.29 to 5.40 | 0.70 | 0.06 | 0.941 | S 38% |
| 53 | 5.41 to 5.48 | 0.87 | 0.13 | 0.939 | S 42% |
| 54 | 5.44 to 5.50 | 0.79 | 0.11 | 0.939 | S 44% |
| 55 | 5.48 to 5.57 | 0.77 | 0.10 | 0.937 | S 41% |
| 56 | 5.50 to 5.61 | 0.76 | 0.09 | 0.937 | S 41% |
| 57 | 5.56 to 5.66 | 0.70 | 0.08 | 0.935 | Cl 40% |
| 58 | 5.59 to 5.72 | 0.75 | 0.09 | 0.934 | Cl 46% |
| 59 | 5.63 to 5.84 | 0.67 | 0.08 | 0.933 | S 38% |
| 60 | 5.67 to 5.87 | 0.63 | 0.09 | 0.932 | Cl 40% |
| 61 | 5.73 to 5.94 | 0.74 | 0.12 | 0.931 | Cl 40% |
| 62 | 5.98 to 6.04 | 0.55 | 0.09 | 0.926 | S 44% |
| 63 | 6.03 to 6.13 | 0.68 | 0.25 | 0.925 | S 53% |
| 64 | 6.13 to 6.23 | 0.73 | 0.28 | 0.923 | S 58% |
| 65 | 6.27 to 6.32 | 0.79 | 0.02 | 0.920 | Cl 60% |
| 66 | 6.33 to 6.38 | 0.74 | 0.07 | 0.918 | Cl 56% |
| 67 | 6.40 to 6.55 | 0.80 | 0.05 | 0.915 | S 47% |
| 68 | 6.51 to 6.61 | 0.83 | 0.10 | 0.913 | S 52% |
| 69 | 6.58 to 6.65 | 0.82 | 0.06 | 0.912 | S 55% |
| 70 | 6.64 to 6.73 | 0.80 | 0.06 | 0.910 | Cl 47% |
| 71 | 6.69 to 6.80 | 0.79 | 0.03 | 0.908 | Cl 49% |
| 72 | 6.73 to 6.87 | 0.78 | 0.02 | 0.907 | S 45% |
| 73 | 6.83 to 6.93 | 0.74 | 0.07 | 0.905 | S 56% |
| 74 | 6.93 to 7.04 | 0.78 | 0.08 | 0.902 | S 63% |
| 75 | 7.00 to 7.10 | 0.79 | 0.04 | 0.900 | S 62% |
| 76 | 7.07 to 7.16 | 0.80 | 0.04 | 0.899 | S 62% |
| 77 | 7.13 to 7.23 | 0.80 | 0.05 | 0.897 | S 71% |
| 78 | 7.19 to 7.28 | 0.75 | 0.08 | 0.895 | S 64% |
| 79 | 7.24 to 7.31 | 0.73 | 0.05 | 0.894 | S 56% |
| 80 | 7.27 to 7.35 | 0.74 | 0.06 | 0.893 | S 61% |
| 81 | 7.36 to 7.41 | 0.75 | 0.05 | 0.892 | S 75% |
| 82 | 7.38 to 7.48 | 0.79 | 0.07 | 0.890 | S 67% |
| 83 | 7.41 to 7.52 | 0.83 | 0.07 | 0.889 | S 66% |
| 84 | 7.50 to 7.60 | 0.79 | 0.07 | 0.887 | S 78% |
| 85 | 7.55 to 7.63 | 0.78 | 0.08 | 0.886 | S 81% |
| 86 | 7.58 to 7.67 | 0.78 | 0.04 | 0.885 | S 75% |
| 87 | 7.64 to 7.71 | 0.74 | 0.04 | 0.883 | S 74% |
| 88 | 7.68 to 7.75 | 0.75 | 0.04 | 0.882 | S 76% |
| 89 | 7.76 to 7.80 | 0.75 | 0.04 | 0.880 | S 78% |
| 90 | 7.79 to 7.87 | 0.74 | 0.08 | 0.879 | S 79% |
| 91 | 7.86 to 7.92 | 0.76 | 0.06 | 0.877 | S 81% |
| 92 | 7.90 to 7.97 | 0.80 | 0.05 | 0.876 | S 74% |
| 93 | 7.92 to 7.99 | 0.80 | 0.04 | 0.875 | S 62% |
| 94 | 7.99 to 8.06 | 0.77 | 0.03 | 0.873 | S 66% |
| 95 | 8.05 to 8.10 | 0.75 | 0.03 | 0.872 | S 76% |
| 96 | 8.08 to 8.16 | 0.75 | 0.03 | 0.871 | S 73% |
| 97 | 8.12 to 8.19 | 0.71 | 0.05 | 0.869 | S 72% |
| 98 | 8.17 to 8.23 | 0.72 | 0.05 | 0.868 | S 71% |
| 99 | 8.19 to 8.26 | 0.72 | 0.05 | 0.867 | S 70% |
| 100 | 8.24 to 8.30 | 0.76 | 0.05 | 0.866 | S 75% |
| 101 | 8.26 to 8.35 | 0.76 | 0.06 | 0.865 | S 75% |
| 102 | 8.30 to 8.38 | 0.76 | 0.05 | 0.864 | S 72% |
| 103 | 8.36 to 8.42 | 0.71 | 0.04 | 0.862 | S 72% |
| 104 | 8.41 to 8.49 | 0.80 | 0.04 | 0.861 | S 76% |
| 105 | 8.46 to 8.55 | 0.78 | 0.04 | 0.859 | S 76% |
| 106 | 8.50 to 8.58 | 0.77 | 0.03 | 0.858 | S 79% |
| 107 | 8.55 to 8.60 | 0.76 | 0.02 | 0.857 | S 77% |
| 108 | 8.59 to 8.68 | 0.70 | 0.04 | 0.855 | S 75% |
| 109 | 8.69 to 8.74 | 0.64 | 0.07 | 0.853 | S 71% |
| 110 | 8.74 to 8.84 | 0.68 | 0.03 | 0.850 | S 69% |
| 111 | 8.78 to 8.88 | 0.69 | 0.02 | 0.849 | S 73% |
| 112 | 8.84 to 8.92 | 0.65 | 0.05 | 0.847 | S 72% |
| 113 | 8.91 to 8.97 | 0.62 | 0.04 | 0.846 | S 69% |
| 114 | 9.02 to 9.07 | 0.69 | 0.02 | 0.842 | S 52% |
| 115 | 9.05 to 9.13 | 0.74 | 0.02 | 0.841 | S 60% |
| 116 | 9.13 to 9.20 | 0.60 | 0.06 | 0.838 | S 67% |
| 117 | 9.19 to 9.27 | 0.55 | 0.07 | 0.837 | S 65% |
| 118 | 9.28 to 9.38 | 0.57 | 0.02 | 0.834 | S 60% |
| 119 | 9.35 to 9.44 | 0.60 | 0.02 | 0.831 | S 56% |
| 120 | 9.46 to 9.49 | 0.63 | 0.02 | 0.829 | S 61% |
| 121 | 9.50 to 9.54 | 0.60 | 0.02 | 0.827 | S 57% |
| 122 | 9.54 to 9.58 | 0.58 | 0.01 | 0.826 | S 59% |
| 123 | 9.58 to 9.63 | 0.58 | 0.01 | 0.824 | S 58% |
| 124 | 9.60 to 9.65 | 0.58 | 0.02 | 0.824 | S 57% |
| 125 | 9.65 to 9.70 | 0.56 | 0.03 | 0.822 | S 56% |
| 126 | 9.68 to 9.73 | 0.56 | 0.03 | 0.821 | S 54% |
| 127 | 9.72 to 9.76 | 0.61 | 0.02 | 0.820 | S 56% |
| 128 | 9.78 to 9.82 | 0.58 | 0.02 | 0.818 | S 54% |
| 129 | 9.83 to 9.90 | 0.61 | 0.02 | 0.816 | S 55% |
| 130 | 9.92 to 9.97 | 0.66 | 0.06 | 0.813 | S 48% |
| 131 | 9.96 to 10.00 | 0.64 | 0.04 | 0.812 | S 54% |
| 132 | 10.00 to 10.05 | 0.56 | 0.03 | 0.810 | S 50% |
| 133 | 10.05 to 10.11 | 0.60 | 0.03 | 0.809 | S 50% |
| 134 | 10.12 to 10.16 | 0.53 | 0.04 | 0.807 | S 62% |
| 135 | 10.16 to 10.23 | 0.56 | 0.03 | 0.805 | S 62% |
| 136 | 10.25 to 10.31 | 0.60 | 0.02 | 0.802 | S 62% |
| 137 | 10.32 to 10.43 | 0.65 | 0.02 | 0.799 | S 66% |
| 138 | 10.42 to 10.50 | 0.65 | 0.02 | 0.796 | S 60% |
| 139 | 10.50 to 10.57 | 0.65 | 0.02 | 0.793 | S 58% |
| 140 | 10.58 to 10.63 | 0.65 | 0.04 | 0.791 | S 69% |
| 141 | 10.62 to 10.65 | 0.66 | 0.03 | 0.790 | S 69% |
| 142 | 10.68 to 10.75 | 0.56 | 0.05 | 0.787 | S 71% |
| 143 | 10.80 to 10.87 | 0.61 | 0.04 | 0.783 | S 70% |
| 144 | 10.91 to 11.05 | 0.63 | 0.01 | 0.779 | S 73% |
| 145 | 11.11 to 11.14 | 0.56 | 0.04 | 0.773 | S 75% |
| 146 | 11.17 to 11.18 | 0.65 | 0.01 | 0.771 | S 78% |
| 147 | 11.19 to 11.27 | 0.58 | 0.02 | 0.770 | S 72% |
| 148 | 11.29 to 11.39 | 0.52 | 0.02 | 0.765 | S 66% |
| 149 | 11.46 to 11.60 | 0.56 | 0.02 | 0.759 | S 52% |
| 150 | 11.60 to 11.67 | 0.50 | 0.01 | 0.755 | S 61% |
| 151 | 11.80 to 11.90 | 0.43 | 0.01 | 0.747 | S 61% |
| 152 | 11.86 to 11.96 | 0.44 | 0.01 | 0.746 | S 57% |
| 153 | 12.35 to 12.37 | 0.32 | 0.00 | 0.729 | S 54% |
| 154 | 12.47 to 12.60 | 0.34 | 0.00 | 0.723 | S 56% |
| 155 | 12.61 to 12.73 | 0.35 | 0.00 | 0.719 | S 53% |
| 156 | 12.85 to 13.11 | 0.32 | 0.01 | 0.707 | S 52% |
| 157 | 13.45 to 13.49 | 0.27 | 0.01 | 0.689 | P 50% |
| 158 | 13.65 to 13.67 | 0.27 | 0.02 | 0.682 | S 50% |
| 159 | 13.91 to 13.94 | 0.38 | 0.01 | 0.672 | P 53% |
| 160 | 14.12 to 14.14 | 0.31 | 0.00 | 0.664 | P 52% |
| 161 | 16.43 to 16.43 | 0.01 | 0.00 | 0.580 | S 99% |
| 162 | 16.53 to 16.54 | −0.02 | 0.00 | 0.576 | S 99% |
| 163 | 16.61 to 16.63 | −0.03 | 0.01 | 0.572 | S 99% |
| 164 | 16.65 to 16.67 | −0.03 | 0.01 | 0.571 | S 99% |
| 165 | 16.78 to 16.82 | 0.01 | 0.01 | 0.566 | S 99% |
| 166 | 16.84 to 16.87 | −0.02 | 0.01 | 0.564 | S 99% |
| 167 | 16.94 to 16.98 | 0.03 | 0.00 | 0.560 | S 98% |
| 168 | 17.05 to 17.07 | 0.01 | 0.00 | 0.556 | S 98% |

#### Expansion to first order

Warming at a fixed cell builds up a thermal pressure, positive in compression, whose slope with temperature is Σ c·γᵢ/V over the modes, where c is a mode's heat capacity. Letting the cell yield turns that into α = S·Σ c·γ/V. At 300 K, Cv = 2.6124 k per atom and V = 19.616 Å³ per atom, so Cv/V = 1.8388 MPa/K.

| Direction | γ, weighted by heat capacity | Thermal pressure's slope (MPa/K) | α (10⁻⁶/K) |
| --- | --- | --- | --- |
| xx | 0.623 | 1.146 | 13.71 |
| yy | 0.785 | 1.444 | 16.08 |
| zz | 0.884 | 1.625 | 10.36 |
| yz | 0.044 | 0.081 | −3.21 |
| xz | 0.087 | 0.161 | 0.59 |
| xy | 0.116 | 0.214 | −6.60 |

The first three add up to a volume coefficient of 40.2×10⁻⁶/K, and the shears are engineering strains. The tensor's principal values are 9.8, 11.7, 18.7×10⁻⁶/K. Zero-point motion alone swells the static cell by 0.61% in volume. The heat capacity at constant pressure adds T·V·α·C·α, which is 0.0231 k per atom at 300 K.

| T (K) | γ = αBV/Cv | α along a (10⁻⁶/K) | along b | along c | α volume | Volume over the static one (%) | Cp (J/(K mol of atoms)) |
| --- | --- | --- | --- | --- | --- | --- | --- |
| 30 | 1.647 | 2.68 | 3.87 | 0.98 | 6.10 | 0.612 | 1.350 |
| 40 | 1.336 | 3.79 | 5.59 | 1.76 | 9.17 | 0.620 | 2.501 |
| 50 | 1.162 | 4.86 | 7.16 | 2.61 | 12.22 | 0.631 | 3.831 |
| 75 | 0.944 | 7.23 | 10.29 | 4.73 | 19.22 | 0.670 | 7.421 |
| 100 | 0.842 | 9.07 | 12.49 | 6.57 | 24.90 | 0.726 | 10.789 |
| 125 | 0.785 | 10.42 | 14.03 | 8.02 | 29.21 | 0.794 | 13.589 |
| 150 | 0.749 | 11.39 | 15.12 | 9.12 | 32.39 | 0.871 | 15.798 |
| 200 | 0.708 | 12.60 | 16.48 | 10.54 | 36.45 | 1.044 | 18.846 |
| 250 | 0.686 | 13.27 | 17.23 | 11.37 | 38.76 | 1.232 | 20.715 |
| 300 | 0.673 | 13.68 | 17.68 | 11.87 | 40.15 | 1.430 | 21.913 |
| 350 | 0.664 | 13.94 | 17.97 | 12.19 | 41.05 | 1.633 | 22.721 |
| 400 | 0.659 | 14.11 | 18.16 | 12.41 | 41.66 | 1.840 | 23.291 |
| 450 | 0.655 | 14.23 | 18.30 | 12.57 | 42.09 | 2.049 | 23.710 |
| 500 | 0.652 | 14.32 | 18.40 | 12.68 | 42.40 | 2.261 | 24.030 |
| 600 | 0.648 | 14.44 | 18.53 | 12.83 | 42.81 | 2.687 | 24.485 |
| 700 | 0.646 | 14.51 | 18.61 | 12.92 | 43.07 | 3.116 | 24.797 |
| 800 | 0.644 | 14.56 | 18.66 | 12.98 | 43.23 | 3.548 | 25.029 |
| 900 | 0.643 | 14.59 | 18.70 | 13.02 | 43.35 | 3.981 | 25.214 |
| 1000 | 0.642 | 14.61 | 18.72 | 13.05 | 43.43 | 4.415 | 25.369 |

Under 30 K the mesh is too coarse for the few modes that count.

#### The quasi-harmonic approximation over volume

At each of these volumes the cell's shape and the atoms were relaxed in the static potential, and the phonons were calculated again. Energies are in meV per atom, the static one being measured from the static minimum.

| Change (%) | Volume (Å³/atom) | Static energy | Static pressure (GPa) | Lowest mode (THz) | Mean (THz) | Phonons' free energy at 0 K | 300 K | 600 K | 900 K | In the fit |
| --- | --- | --- | --- | --- | --- | --- | --- | --- | --- | --- |
| −3.5 | 18.929 | 2.65 | 1.320 | 0.29 | 7.722 | 47.90 | 12.27 | −91.71 | −234.38 | yes |
| −2.0 | 19.223 | 0.82 | 0.694 | 0.27 | 7.654 | 47.48 | 11.33 | −93.45 | −236.95 | yes |
| −1.0 | 19.420 | 0.20 | 0.327 | 0.26 | 7.613 | 47.23 | 10.74 | −94.55 | −238.59 | yes |
| 0.0 | 19.616 | 0.00 | 0.000 | 0.25 | 7.574 | 46.99 | 10.19 | −95.60 | −240.14 | yes |
| 1.0 | 19.812 | 0.18 | −0.289 | 0.23 | 7.539 | 46.77 | 9.67 | −96.57 | −241.57 | yes |
| 2.0 | 20.008 | 0.69 | −0.544 | 0.23 | 7.507 | 46.57 | 9.18 | −97.48 | −242.93 | yes |
| 3.5 | 20.302 | 2.00 | −0.864 | 0.20 | 7.465 | 46.31 | 8.52 | −98.74 | −244.79 | yes |
| 5.0 | 20.597 | 3.83 | −1.115 | 0.19 | 7.429 | 46.09 | 7.94 | −99.83 | −246.42 | yes |
| 7.0 | 20.989 | 6.86 | −1.347 | 0.15 | 7.393 | 45.86 | 7.30 | −101.06 | −248.24 | yes |
| 9.5 | 21.479 | 11.24 | −1.491 | 0.09 | 7.365 | 45.69 | 6.73 | −102.15 | −249.86 | yes |

The static energy is fitted by a third-order Birch–Murnaghan curve, which gives the calculated pressures within 0.03 GPa, and the phonons' free energy by a parabola, which misses it at 300 K by at most 0.015 meV per atom. Their sum F is least at the equilibrium volume. There B = V·∂²F/∂V², α = (∂s/∂V)/B with s the entropy, and Cp = Cv + T·V·B·α².

| T (K) | Volume (Å³/atom) | B (GPa) | α volume (10⁻⁶/K) | The same to first order | Cp (J/(K mol of atoms)) |
| --- | --- | --- | --- | --- | --- |
| 0 | 19.7287 | 30.3 | 0.0 | 0.0 | 0.000 |
| 50 | 19.7338 | 30.2 | 12.1 | 12.2 | 3.865 |
| 75 | 19.7414 | 30.1 | 18.9 | 19.2 | 7.464 |
| 100 | 19.7522 | 30.0 | 24.5 | 24.9 | 10.836 |
| 125 | 19.7656 | 29.9 | 28.6 | 29.2 | 13.634 |
| 150 | 19.7803 | 29.7 | 31.7 | 32.4 | 15.839 |
| 200 | 19.8141 | 29.5 | 35.5 | 36.5 | 18.872 |
| 250 | 19.8504 | 29.2 | 37.6 | 38.8 | 20.725 |
| 300 | 19.8880 | 28.9 | 38.8 | 40.2 | 21.908 |
| 350 | 19.9269 | 28.7 | 39.4 | 41.1 | 22.700 |
| 400 | 19.9665 | 28.4 | 39.7 | 41.7 | 23.254 |
| 450 | 20.0066 | 28.2 | 39.9 | 42.1 | 23.656 |
| 500 | 20.0461 | 28.0 | 39.8 | 42.4 | 23.957 |
| 600 | 20.1258 | 27.6 | 39.5 | 42.8 | 24.373 |
| 700 | 20.2055 | 27.2 | 39.0 | 43.1 | 24.641 |
| 800 | 20.2833 | 26.9 | 38.2 | 43.2 | 24.824 |
| 900 | 20.3598 | 26.7 | 37.3 | 43.3 | 24.956 |
| 1000 | 20.4350 | 26.6 | 36.3 | 43.4 | 25.052 |

#### Error bars

The first-order calculation was repeated with a supercell of 784 atoms, a mesh of 6×6×4 and strains of ±1.0%. Its lowest mode is 0.32 THz. At 300 K the two runs give the following.

| Run | α along a (10⁻⁶/K) | along b | along c | α volume | γ = αBV/Cv | Static B (GPa) | Cp (J/(K mol of atoms)) | Entropy (J/(K mol of atoms)) |
| --- | --- | --- | --- | --- | --- | --- | --- | --- |
| Main | 13.68 | 17.68 | 11.87 | 40.15 | 0.67 | 30.81 | 21.91 | 25.23 |
| Repeated | 13.56 | 17.11 | 12.13 | 39.96 | 0.67 | 30.89 | 21.91 | 25.23 |

The fit over volume was repeated without an outer volume.

| Fit | B (GPa) | α volume (10⁻⁶/K) |
| --- | --- | --- |
| All volumes | 28.91 | 38.77 |
| Without the smallest | 29.19 | 38.66 |
| Without the largest | 28.81 | 38.94 |

| Value | Source | Arithmetic | Change |
| --- | --- | --- | --- |
| Volume expansion, first order (10⁻⁶/K) | supercell, mesh and strain | 39.96 − 40.15 | −0.19 |
| Volume expansion, first order (10⁻⁶/K) | the two theories | 38.77 − 40.15 | −1.38 |
| Volume expansion, quasi-harmonic over volume (10⁻⁶/K) | the two theories | 40.15 − 38.77 | 1.38 |
| Volume expansion, quasi-harmonic over volume (10⁻⁶/K) | the fit's range | 38.94 − 38.77 | 0.17 |
| Grüneisen parameter, αBV/Cv | supercell, mesh and strain | 0.67 − 0.67 | 0.00 |
| Grüneisen parameter, αBV/Cv | the two theories | −1.38 × 0.0168, which is BV/Cv in 10⁶ K | −0.02 |
| Cp (J/(K mol of atoms)) | supercell, mesh and strain | 21.91 − 21.91 | 0.00 |
| Cp (J/(K mol of atoms)) | the expansion's bar | 2 × 1.39/40.15 × 0.19, which is Cp − Cv | 0.01 |
| Vibrational entropy (J/(K mol of atoms)) | supercell, mesh and strain | 25.23 − 25.23 | 0.00 |
| Static bulk modulus (GPa) | supercell, mesh and strain | 30.89 − 30.81 | 0.08 |
| Bulk modulus, quasi-harmonic over volume (GPa) | the fit's range | 29.19 − 28.91 | 0.28 |

A value's bar is the root of the sum of the squares of its changes, and at least one in the last place that is printed.

### The polymorph's values

| At 300 K | Value | Error bar | The bar covers | Spread among orderings |
| --- | --- | --- | --- | --- |
| Volume expansion, first order (10⁻⁶/K) | 39.7 | ±1.2 | supercell, mesh and strain; the two theories | 0.2 |
| Volume expansion, quasi-harmonic over volume (10⁻⁶/K) | 38.5 | ±1.2 | the two theories; the fit's range | 0.1 |
| Grüneisen parameter, αBV/Cv | 0.66 | ±0.02 | supercell, mesh and strain; the two theories | 0.01 |
| Cp (J/(K mol of atoms)) | 21.90 | ±0.01 | supercell, mesh and strain; the expansion's bar | 0.01 |
| Vibrational entropy (J/(K mol of atoms)) | 25.18 | ±0.01 | supercell, mesh and strain | 0.02 |
| Static bulk modulus (GPa) | 30.4 | ±0.1 | supercell, mesh and strain | 0.2 |
| Bulk modulus, quasi-harmonic over volume (GPa) | 28.5 | ±0.3 | the fit's range | 0.2 |
| Cp (J/(g K)) | 0.510 | ±0.001 | supercell, mesh and strain; the expansion's bar | 0.000 |
| Debye temperature of the hot limit, from the mean square frequency (K) | 521 | not calculated | nothing | 0 |

The linear expansion of ordering F2-1 at 300 K, to first order and in 10⁻⁶/K, is:

| Run | Along a | Along b | Along c | Least principal value | Middle | Greatest |
| --- | --- | --- | --- | --- | --- | --- |
| Main | 13.8 | 16.6 | 12.3 | 9.7 | 12.2 | 17.8 |
| Repeated with other settings | 13.6 | 16.7 | 12.2 | 9.7 | 12.2 | 17.6 |

Each error bar is the weighted mean of the orderings' own. No bar covers anharmonicity beyond the quasi-harmonic level or the functional's error. The potential has no spins, so magnetic order, its heat capacity and its coupling to the lattice are left out. No separate long-range electric term is added to the phonons, so the splitting of longitudinal from transverse optical modes is missing at Γ and rough near it. Values above room temperature assume that the phase survives. The electrons' heat capacity is left out.

## Thermal conductivity of the lattice of polymorph F2

The phonons here are calculated in the learned interatomic potential that was used for the structure search.

Phonons carry heat in two ways. Each mode travels as a particle until it is scattered, which gives κ = Σ c·v·v·τ/V from its heat capacity c, group velocity v and lifetime τ. Where branches lie closer together than their widths, heat also passes between them like a wave. That second part, the coherence, comes from the terms of the Green–Kubo formula that join two different branches at one wave vector, each weighted by a Lorentzian of their difference in frequency with the sum of their widths. It is negligible in simple crystals, but its share grows with temperature, and it can dominate in large or soft cells. Both need the modes' widths, and so the cubic part of the energy.

Polymorph F2 is an ensemble of orderings. The values are for ordering F2-1 (P1, 56 atoms) and ordering F2-7 (P1, 56 atoms), which stand for 83% and 17% of its weight at 300 K, each for itself and for any uncalculated orderings that are assigned to it. Its values are their averages with those weights, scaled to add up to one, at every temperature, and a spread is their weighted standard deviation. Each is a periodic ordering, so disorder within a crystal isn't included.

### Ordering F2-1

The structure (56 atoms in the primitive cell) is at rest in the potential, and its harmonic constants come from a supercell of 2240 atoms.

#### How anharmonic it is

Six supercells were drawn at each temperature from the harmonic phonons' own distribution of displacements, with zero-point motion and without modes under 0.3 THz. The measure is the rms of the force that the harmonic constants miss, over the rms of the whole force. The test's supercell is smaller than the phonons', and has harmonic constants of its own. Perturbation theory is taken here to be rough where that passes 0.4.

| T (K) | All atoms | P | S | Cl | Ti | V | Nb | Ta |
| --- | --- | --- | --- | --- | --- | --- | --- | --- |
| 100 | 0.159 | 0.151 | 0.157 | 0.176 | 0.166 | 0.186 | 0.133 | 0.150 |
| 300 | 0.209 | 0.246 | 0.202 | 0.240 | 0.222 | 0.216 | 0.161 | 0.206 |
| 600 | 0.269 | 0.229 | 0.253 | 0.325 | 0.296 | 0.341 | 0.210 | 0.271 |

#### Third-order force constants

Each atom of the primitive cell was moved by ±0.03 Å along each axis, together with each atom within 5.73 Å of it, in a supercell of 168 atoms. That took 77,040 supercells. From the force F on a third atom, Φ = −[F(+,+) − F(+,−) − F(−,+) + F(−,−)]/(4h²), where h is the step. The constants were kept for the 40,370 ordered sets of three atoms, the first in the primitive cell, that all lie within that range of one another. They should not depend on the order of the three, and averaging over the orders changed them by 1.48%. They should also sum to zero over any one atom, since moving the whole crystal costs nothing. The cut-off breaks that rule slightly, and restoring it changed them by 1.92%.

#### Widths

A mode decays into two others, or merges with one, at a rate given by the golden rule, and its width is that rate over 2π. The sum runs over a mesh of 80 wave vectors, of which 42 are distinct, with tetrahedra for the conservation of energy. Natural isotopes add a width that doesn't depend on temperature. Widths here are full widths in THz, and a lifetime is τ = 1/(2π × width). These are the optical modes at Γ. The rule fails for a mode that is wider than its frequency, and overstates the isotopes' width in a flat branch. No separate long-range electric term is added to the phonons, so the splitting of longitudinal from transverse optical modes is missing at Γ and rough near it.

| Mode | THz | Width at 100 K | 300 K | 600 K | From isotopes | Lifetime at 300 K (ps) |
| --- | --- | --- | --- | --- | --- | --- |
| 4 | 1.89 | 0.0041 | 0.0177 | 0.0371 | 0.0000 | 8.95 |
| 5 | 2.18 | 0.0031 | 0.0165 | 0.0353 | 0.0000 | 9.65 |
| 6 | 2.30 | 0.0028 | 0.0135 | 0.0287 | 0.0000 | 11.7 |
| 7 | 2.41 | 0.0039 | 0.0170 | 0.0356 | 0.0001 | 9.32 |
| 8 | 2.45 | 0.0051 | 0.0208 | 0.0433 | 0.0001 | 7.63 |
| 9 | 2.45 | 0.0050 | 0.0206 | 0.0430 | 0.0001 | 7.69 |
| 10 | 2.50 | 0.0033 | 0.0160 | 0.0338 | 0.0001 | 9.92 |
| 11 | 2.54 | 0.0040 | 0.0197 | 0.0419 | 0.0002 | 8.01 |
| 12 | 2.66 | 0.0044 | 0.0217 | 0.0462 | 0.0002 | 7.28 |
| 13 | 2.78 | 0.0046 | 0.0240 | 0.0515 | 0.0002 | 6.57 |
| 14 | 2.89 | 0.0040 | 0.0180 | 0.0381 | 0.0002 | 8.72 |
| 15 | 3.03 | 0.0048 | 0.0229 | 0.0486 | 0.0007 | 6.73 |
| 16 | 3.13 | 0.0055 | 0.0253 | 0.0534 | 0.0005 | 6.17 |
| 17 | 3.19 | 0.0054 | 0.0271 | 0.0578 | 0.0006 | 5.75 |
| 18 | 3.23 | 0.0054 | 0.0270 | 0.0577 | 0.0012 | 5.63 |
| 19 | 3.29 | 0.0042 | 0.0201 | 0.0426 | 0.0007 | 7.66 |
| 20 | 3.31 | 0.0051 | 0.0250 | 0.0532 | 0.0004 | 6.28 |
| 21 | 3.36 | 0.0046 | 0.0235 | 0.0502 | 0.0007 | 6.59 |
| 22 | 3.44 | 0.0052 | 0.0247 | 0.0524 | 0.0010 | 6.18 |
| 23 | 3.48 | 0.0045 | 0.0213 | 0.0449 | 0.0007 | 7.26 |
| 24 | 3.58 | 0.0067 | 0.0311 | 0.0658 | 0.0007 | 5.01 |
| 25 | 3.65 | 0.0059 | 0.0299 | 0.0639 | 0.0013 | 5.11 |
| 26 | 3.71 | 0.0055 | 0.0273 | 0.0581 | 0.0000 | 5.83 |
| 27 | 3.73 | 0.0076 | 0.0374 | 0.0794 | 0.0013 | 4.11 |
| 28 | 3.78 | 0.0073 | 0.0347 | 0.0735 | 0.0014 | 4.41 |
| 29 | 3.90 | 0.0059 | 0.0305 | 0.0655 | 0.0007 | 5.10 |
| 30 | 3.97 | 0.0057 | 0.0271 | 0.0573 | 0.0014 | 5.60 |
| 31 | 4.00 | 0.0064 | 0.0325 | 0.0694 | 0.0016 | 4.67 |
| 32 | 4.06 | 0.0116 | 0.0609 | 0.1302 | 0.0034 | 2.48 |
| 33 | 4.11 | 0.0070 | 0.0319 | 0.0673 | 0.0012 | 4.80 |
| 34 | 4.15 | 0.0092 | 0.0452 | 0.0960 | 0.0012 | 3.43 |
| 35 | 4.20 | 0.0066 | 0.0294 | 0.0619 | 0.0013 | 5.19 |
| 36 | 4.25 | 0.0064 | 0.0306 | 0.0650 | 0.0039 | 4.61 |
| 37 | 4.31 | 0.0082 | 0.0329 | 0.0683 | 0.0019 | 4.58 |
| 38 | 4.39 | 0.0092 | 0.0418 | 0.0880 | 0.0008 | 3.73 |
| 39 | 4.42 | 0.0093 | 0.0421 | 0.0891 | 0.0008 | 3.71 |
| 40 | 4.52 | 0.0090 | 0.0394 | 0.0826 | 0.0009 | 3.95 |
| 41 | 4.59 | 0.0093 | 0.0429 | 0.0906 | 0.0015 | 3.58 |
| 42 | 4.69 | 0.0113 | 0.0517 | 0.1090 | 0.0039 | 2.86 |
| 43 | 4.70 | 0.0112 | 0.0519 | 0.1096 | 0.0037 | 2.86 |
| 44 | 4.76 | 0.0114 | 0.0460 | 0.0956 | 0.0062 | 3.05 |
| 45 | 4.80 | 0.0105 | 0.0430 | 0.0894 | 0.0015 | 3.58 |
| 46 | 4.86 | 0.0088 | 0.0359 | 0.0748 | 0.0043 | 3.96 |
| 47 | 4.90 | 0.0088 | 0.0375 | 0.0787 | 0.0140 | 3.09 |
| 48 | 5.00 | 0.0135 | 0.0532 | 0.1106 | 0.0015 | 2.91 |
| 49 | 5.13 | 0.0116 | 0.0507 | 0.1065 | 0.0025 | 2.99 |
| 50 | 5.19 | 0.0111 | 0.0506 | 0.1070 | 0.0014 | 3.06 |
| 51 | 5.27 | 0.0143 | 0.0548 | 0.1135 | 0.0006 | 2.87 |
| 52 | 5.34 | 0.0129 | 0.0577 | 0.1218 | 0.0027 | 2.63 |
| 53 | 5.36 | 0.0097 | 0.0394 | 0.0821 | 0.0042 | 3.66 |
| 54 | 5.48 | 0.0098 | 0.0405 | 0.0845 | 0.0048 | 3.51 |
| 55 | 5.58 | 0.0146 | 0.0595 | 0.1241 | 0.0107 | 2.27 |
| 56 | 5.61 | 0.0146 | 0.0565 | 0.1174 | 0.0021 | 2.71 |
| 57 | 5.65 | 0.0187 | 0.0909 | 0.1935 | 0.0124 | 1.54 |
| 58 | 5.66 | 0.0145 | 0.0656 | 0.1387 | 0.0060 | 2.22 |
| 59 | 5.70 | 0.0207 | 0.1021 | 0.2178 | 0.0277 | 1.23 |
| 60 | 5.73 | 0.0145 | 0.0638 | 0.1344 | 0.0050 | 2.31 |
| 61 | 5.76 | 0.0147 | 0.0590 | 0.1228 | 0.0221 | 1.96 |
| 62 | 5.92 | 0.0191 | 0.1018 | 0.2195 | 0.0006 | 1.55 |
| 63 | 6.16 | 0.0113 | 0.0417 | 0.0869 | 0.0158 | 2.77 |
| 64 | 6.18 | 0.0125 | 0.0452 | 0.0931 | 0.0061 | 3.10 |
| 65 | 6.30 | 0.0177 | 0.0666 | 0.1378 | 0.0666 | 1.20 |
| 66 | 6.49 | 0.0166 | 0.0635 | 0.1319 | 0.0047 | 2.34 |
| 67 | 6.59 | 0.0149 | 0.0490 | 0.0996 | 0.0185 | 2.36 |
| 68 | 6.60 | 0.0139 | 0.0517 | 0.1073 | 0.0231 | 2.13 |
| 69 | 6.66 | 0.0180 | 0.0644 | 0.1323 | 0.0656 | 1.22 |
| 70 | 6.70 | 0.0165 | 0.0599 | 0.1240 | 0.0154 | 2.11 |
| 71 | 6.74 | 0.0228 | 0.0852 | 0.1764 | 0.0266 | 1.42 |
| 72 | 6.76 | 0.0165 | 0.0604 | 0.1251 | 0.0125 | 2.18 |
| 73 | 6.84 | 0.0235 | 0.0853 | 0.1765 | 0.0055 | 1.75 |
| 74 | 6.99 | 0.0241 | 0.0811 | 0.1656 | 0.0105 | 1.74 |
| 75 | 7.08 | 0.0168 | 0.0648 | 0.1352 | 0.0097 | 2.14 |
| 76 | 7.08 | 0.0187 | 0.0694 | 0.1445 | 0.0174 | 1.83 |
| 77 | 7.25 | 0.0187 | 0.0662 | 0.1364 | 0.0228 | 1.79 |
| 78 | 7.28 | 0.0225 | 0.0774 | 0.1590 | 0.0109 | 1.80 |
| 79 | 7.30 | 0.0190 | 0.0680 | 0.1410 | 0.0309 | 1.61 |
| 80 | 7.33 | 0.0179 | 0.0609 | 0.1248 | 0.0137 | 2.13 |
| 81 | 7.41 | 0.0194 | 0.0676 | 0.1390 | 0.0124 | 1.99 |
| 82 | 7.43 | 0.0238 | 0.0832 | 0.1715 | 0.0115 | 1.68 |
| 83 | 7.48 | 0.0174 | 0.0573 | 0.1168 | 0.0000 | 2.78 |
| 84 | 7.55 | 0.0160 | 0.0535 | 0.1094 | 0.0000 | 2.98 |
| 85 | 7.59 | 0.0208 | 0.0713 | 0.1466 | 0.0130 | 1.89 |
| 86 | 7.63 | 0.0203 | 0.0685 | 0.1414 | 0.0092 | 2.05 |
| 87 | 7.65 | 0.0190 | 0.0595 | 0.1211 | 0.0239 | 1.91 |
| 88 | 7.73 | 0.0193 | 0.0617 | 0.1260 | 0.0290 | 1.75 |
| 89 | 7.76 | 0.0221 | 0.0943 | 0.2053 | 0.0017 | 1.66 |
| 90 | 7.81 | 0.0194 | 0.0609 | 0.1240 | 0.0062 | 2.37 |
| 91 | 7.84 | 0.0280 | 0.0862 | 0.1756 | 0.0020 | 1.81 |
| 92 | 7.88 | 0.0191 | 0.0620 | 0.1267 | 0.0109 | 2.18 |
| 93 | 7.96 | 0.0157 | 0.0509 | 0.1038 | 0.0135 | 2.47 |
| 94 | 8.00 | 0.0151 | 0.0472 | 0.0967 | 0.0141 | 2.59 |
| 95 | 8.02 | 0.0174 | 0.0645 | 0.1355 | 0.0099 | 2.14 |
| 96 | 8.04 | 0.0184 | 0.0580 | 0.1183 | 0.0061 | 2.48 |
| 97 | 8.07 | 0.0209 | 0.0670 | 0.1369 | 0.0064 | 2.17 |
| 98 | 8.14 | 0.0271 | 0.0935 | 0.1929 | 0.0049 | 1.62 |
| 99 | 8.23 | 0.0258 | 0.0788 | 0.1611 | 0.0099 | 1.79 |
| 100 | 8.26 | 0.0169 | 0.0618 | 0.1307 | 0.0112 | 2.18 |
| 101 | 8.32 | 0.0216 | 0.0740 | 0.1551 | 0.0068 | 1.97 |
| 102 | 8.37 | 0.0316 | 0.0881 | 0.1766 | 0.0032 | 1.74 |
| 103 | 8.41 | 0.0209 | 0.0662 | 0.1368 | 0.0085 | 2.13 |
| 104 | 8.47 | 0.0276 | 0.0770 | 0.1541 | 0.0000 | 2.07 |
| 105 | 8.51 | 0.0217 | 0.0688 | 0.1414 | 0.0100 | 2.02 |
| 106 | 8.54 | 0.0215 | 0.0787 | 0.1629 | 0.0134 | 1.73 |
| 107 | 8.59 | 0.0232 | 0.0716 | 0.1478 | 0.0024 | 2.15 |
| 108 | 8.69 | 0.0212 | 0.0644 | 0.1318 | 0.0146 | 2.01 |
| 109 | 8.73 | 0.0277 | 0.1241 | 0.2743 | 0.0127 | 1.16 |
| 110 | 8.83 | 0.0346 | 0.0935 | 0.1864 | 0.0196 | 1.41 |
| 111 | 8.87 | 0.0235 | 0.0779 | 0.1634 | 0.0015 | 2.00 |
| 112 | 8.88 | 0.0234 | 0.0653 | 0.1311 | 0.0456 | 1.44 |
| 113 | 8.93 | 0.0263 | 0.0717 | 0.1435 | 0.0051 | 2.07 |
| 114 | 9.10 | 0.0292 | 0.0779 | 0.1549 | 0.0029 | 1.97 |
| 115 | 9.10 | 0.0287 | 0.0738 | 0.1455 | 0.0037 | 2.05 |
| 116 | 9.20 | 0.0278 | 0.0755 | 0.1508 | 0.0325 | 1.47 |
| 117 | 9.32 | 0.0487 | 0.1214 | 0.2387 | 0.0000 | 1.31 |
| 118 | 9.37 | 0.0383 | 0.1042 | 0.2080 | 0.0059 | 1.45 |
| 119 | 9.37 | 0.0336 | 0.0861 | 0.1704 | 0.0088 | 1.68 |
| 120 | 9.50 | 0.0268 | 0.0745 | 0.1499 | 0.0014 | 2.10 |
| 121 | 9.53 | 0.0437 | 0.1042 | 0.2033 | 0.0202 | 1.28 |
| 122 | 9.59 | 0.0357 | 0.0919 | 0.1825 | 0.0301 | 1.30 |
| 123 | 9.64 | 0.0365 | 0.0932 | 0.1838 | 0.0056 | 1.61 |
| 124 | 9.70 | 0.0465 | 0.1147 | 0.2252 | 0.0070 | 1.31 |
| 125 | 9.73 | 0.0553 | 0.1334 | 0.2607 | 0.0074 | 1.13 |
| 126 | 9.79 | 0.0396 | 0.0937 | 0.1826 | 0.0179 | 1.43 |
| 127 | 9.83 | 0.0422 | 0.1000 | 0.1949 | 0.0317 | 1.21 |
| 128 | 9.90 | 0.0359 | 0.0863 | 0.1683 | 0.0299 | 1.37 |
| 129 | 9.94 | 0.0312 | 0.0752 | 0.1469 | 0.0273 | 1.55 |
| 130 | 9.97 | 0.0389 | 0.0948 | 0.1859 | 0.0347 | 1.23 |
| 131 | 9.99 | 0.0403 | 0.0972 | 0.1898 | 0.0080 | 1.51 |
| 132 | 10.03 | 0.0457 | 0.1095 | 0.2137 | 0.0062 | 1.38 |
| 133 | 10.11 | 0.0461 | 0.1084 | 0.2109 | 0.0255 | 1.19 |
| 134 | 10.24 | 0.0304 | 0.0706 | 0.1371 | 0.0117 | 1.93 |
| 135 | 10.31 | 0.0284 | 0.0655 | 0.1269 | 0.0156 | 1.96 |
| 136 | 10.33 | 0.0349 | 0.0807 | 0.1565 | 0.0150 | 1.66 |
| 137 | 10.37 | 0.0285 | 0.0663 | 0.1288 | 0.0391 | 1.51 |
| 138 | 10.42 | 0.0302 | 0.0697 | 0.1350 | 0.0721 | 1.12 |
| 139 | 10.64 | 0.0512 | 0.1152 | 0.2225 | 0.0013 | 1.37 |
| 140 | 10.73 | 0.0881 | 0.1986 | 0.3833 | 0.0290 | 0.699 |
| 141 | 10.75 | 0.0535 | 0.1202 | 0.2319 | 0.0000 | 1.32 |
| 142 | 10.82 | 0.0640 | 0.1429 | 0.2756 | 0.0011 | 1.10 |
| 143 | 10.86 | 0.0884 | 0.1953 | 0.3760 | 0.2019 | 0.401 |
| 144 | 11.03 | 0.0519 | 0.1160 | 0.2238 | 0.0414 | 1.01 |
| 145 | 11.13 | 0.0564 | 0.1238 | 0.2380 | 0.0145 | 1.15 |
| 146 | 11.15 | 0.0460 | 0.1018 | 0.1958 | 0.1134 | 0.740 |
| 147 | 11.17 | 0.0714 | 0.1569 | 0.3016 | 0.0048 | 0.985 |
| 148 | 11.28 | 0.0583 | 0.1282 | 0.2466 | 0.0402 | 0.945 |
| 149 | 11.41 | 0.2014 | 0.4318 | 0.8269 | 0.0553 | 0.327 |
| 150 | 11.60 | 0.0755 | 0.1640 | 0.3145 | 0.0394 | 0.783 |
| 151 | 11.73 | 0.0845 | 0.1813 | 0.3470 | 0.0879 | 0.591 |
| 152 | 11.94 | 0.1107 | 0.2305 | 0.4395 | 0.0186 | 0.639 |
| 153 | 12.45 | 0.0858 | 0.1778 | 0.3381 | 0.0000 | 0.895 |
| 154 | 12.67 | 0.0478 | 0.1000 | 0.1906 | 0.4784 | 0.275 |
| 155 | 12.69 | 0.0575 | 0.1198 | 0.2281 | 0.2268 | 0.459 |
| 156 | 12.97 | 0.1092 | 0.2206 | 0.4177 | 0.0253 | 0.647 |
| 157 | 13.33 | 0.0243 | 0.0484 | 0.0913 | 0.0000 | 3.29 |
| 158 | 13.61 | 0.0370 | 0.0726 | 0.1366 | 0.2117 | 0.560 |
| 159 | 13.98 | 0.0383 | 0.0728 | 0.1362 | 0.0044 | 2.06 |
| 160 | 14.20 | 0.0469 | 0.0875 | 0.1632 | 0.3608 | 0.355 |
| 161 | 16.51 | 0.3107 | 0.5179 | 0.9407 | 0.0000 | 0.307 |
| 162 | 16.61 | 0.1262 | 0.2095 | 0.3800 | 0.0000 | 0.760 |
| 163 | 16.62 | 0.0584 | 0.0976 | 0.1773 | the rule fails | none |
| 164 | 16.70 | 0.0742 | 0.1230 | 0.2230 | 0.0052 | 1.24 |
| 165 | 16.83 | 0.0399 | 0.0662 | 0.1200 | the rule fails | none |
| 166 | 16.86 | 0.1192 | 0.1967 | 0.3561 | 0.1829 | 0.419 |
| 167 | 16.98 | 0.0259 | 0.0427 | 0.0773 | 0.0000 | 3.73 |
| 168 | 17.12 | 0.0489 | 0.0802 | 0.1449 | 0.0007 | 1.97 |

Over the whole mesh at 300 K, with the branches numbered by frequency and the means weighted by heat capacity:

| Branch | Mean THz | Heat capacity (kJ/(m³ K)) | Mean speed (km/s) | Mean width (THz) | Particle conductivity (mW/(m K)) |
| --- | --- | --- | --- | --- | --- |
| 1 | 0.97 | 12.4 | 1.839 | 0.0050 | 615.7 |
| 2 | 1.14 | 12.4 | 1.978 | 0.0064 | 603.1 |
| 3 | 1.38 | 12.3 | 2.250 | 0.0078 | 760.1 |
| 4 | 1.67 | 12.5 | 1.421 | 0.0118 | 160.4 |
| 5 | 1.83 | 12.5 | 1.528 | 0.0126 | 153.3 |
| 6 | 1.96 | 12.4 | 1.832 | 0.0134 | 194.9 |
| 7 | 2.15 | 12.4 | 1.909 | 0.0146 | 205.5 |
| 8 | 2.35 | 12.4 | 1.225 | 0.0165 | 86.2 |
| 9 | 2.51 | 12.4 | 0.752 | 0.0197 | 32.1 |
| 10 | 2.66 | 12.4 | 0.687 | 0.0202 | 21.3 |
| 11 | 2.76 | 12.3 | 0.739 | 0.0209 | 22.3 |
| 12 | 2.84 | 12.3 | 0.663 | 0.0216 | 18.3 |
| 13 | 2.91 | 12.3 | 0.616 | 0.0222 | 15.1 |
| 14 | 2.98 | 12.3 | 0.517 | 0.0230 | 10.3 |
| 15 | 3.05 | 12.3 | 0.407 | 0.0234 | 6.1 |
| 16 | 3.10 | 12.3 | 0.421 | 0.0239 | 7.1 |
| 17 | 3.17 | 12.3 | 0.353 | 0.0270 | 5.7 |
| 18 | 3.22 | 12.3 | 0.397 | 0.0280 | 5.2 |
| 19 | 3.27 | 12.3 | 0.394 | 0.0268 | 5.6 |
| 20 | 3.34 | 12.3 | 0.308 | 0.0251 | 3.1 |
| 21 | 3.39 | 12.2 | 0.359 | 0.0239 | 4.6 |
| 22 | 3.45 | 12.2 | 0.391 | 0.0256 | 6.2 |
| 23 | 3.50 | 12.2 | 0.299 | 0.0267 | 2.8 |
| 24 | 3.55 | 12.2 | 0.305 | 0.0291 | 2.7 |
| 25 | 3.61 | 12.2 | 0.296 | 0.0306 | 2.6 |
| 26 | 3.66 | 12.2 | 0.337 | 0.0297 | 3.4 |
| 27 | 3.74 | 12.2 | 0.376 | 0.0306 | 4.0 |
| 28 | 3.80 | 12.2 | 0.260 | 0.0324 | 1.8 |
| 29 | 3.89 | 12.2 | 0.419 | 0.0333 | 4.6 |
| 30 | 3.95 | 12.1 | 0.284 | 0.0334 | 2.3 |
| 31 | 3.99 | 12.1 | 0.288 | 0.0348 | 2.0 |
| 32 | 4.05 | 12.1 | 0.236 | 0.0396 | 1.7 |
| 33 | 4.09 | 12.1 | 0.356 | 0.0375 | 3.0 |
| 34 | 4.14 | 12.1 | 0.250 | 0.0395 | 1.4 |
| 35 | 4.19 | 12.1 | 0.263 | 0.0407 | 1.5 |
| 36 | 4.23 | 12.1 | 0.279 | 0.0375 | 1.6 |
| 37 | 4.27 | 12.1 | 0.306 | 0.0394 | 1.9 |
| 38 | 4.32 | 12.1 | 0.379 | 0.0381 | 3.4 |
| 39 | 4.37 | 12.1 | 0.388 | 0.0388 | 3.3 |
| 40 | 4.45 | 12.0 | 0.378 | 0.0414 | 2.8 |
| 41 | 4.53 | 12.0 | 0.597 | 0.0442 | 7.2 |
| 42 | 4.60 | 12.0 | 0.489 | 0.0477 | 4.2 |
| 43 | 4.65 | 12.0 | 0.449 | 0.0517 | 3.2 |
| 44 | 4.71 | 12.0 | 0.421 | 0.0497 | 2.9 |
| 45 | 4.76 | 12.0 | 0.343 | 0.0493 | 2.1 |
| 46 | 4.84 | 11.9 | 0.276 | 0.0471 | 1.5 |
| 47 | 4.90 | 11.9 | 0.271 | 0.0514 | 1.1 |
| 48 | 4.96 | 11.9 | 0.297 | 0.0462 | 1.5 |
| 49 | 5.06 | 11.9 | 0.339 | 0.0528 | 1.9 |
| 50 | 5.16 | 11.9 | 0.353 | 0.0595 | 1.6 |
| 51 | 5.22 | 11.8 | 0.406 | 0.0562 | 2.6 |
| 52 | 5.35 | 11.8 | 0.328 | 0.0562 | 1.7 |
| 53 | 5.40 | 11.8 | 0.278 | 0.0602 | 1.0 |
| 54 | 5.47 | 11.8 | 0.193 | 0.0683 | 0.5 |
| 55 | 5.56 | 11.8 | 0.290 | 0.0723 | 0.9 |
| 56 | 5.64 | 11.7 | 0.158 | 0.0803 | 0.3 |
| 57 | 5.68 | 11.7 | 0.186 | 0.0773 | 0.4 |
| 58 | 5.71 | 11.7 | 0.229 | 0.0946 | 0.7 |
| 59 | 5.78 | 11.7 | 0.507 | 0.0837 | 3.5 |
| 60 | 5.81 | 11.7 | 0.525 | 0.0694 | 3.4 |
| 61 | 5.91 | 11.7 | 0.679 | 0.0693 | 6.0 |
| 62 | 5.99 | 11.6 | 0.593 | 0.0727 | 4.1 |
| 63 | 6.12 | 11.6 | 0.379 | 0.0639 | 2.0 |
| 64 | 6.17 | 11.6 | 0.645 | 0.0698 | 5.8 |
| 65 | 6.33 | 11.5 | 0.360 | 0.1304 | 1.7 |
| 66 | 6.46 | 11.5 | 0.331 | 0.0767 | 2.2 |
| 67 | 6.52 | 11.5 | 0.402 | 0.0784 | 1.7 |
| 68 | 6.59 | 11.4 | 0.292 | 0.0749 | 1.2 |
| 69 | 6.65 | 11.4 | 0.327 | 0.0835 | 1.2 |
| 70 | 6.71 | 11.4 | 0.462 | 0.0780 | 2.2 |
| 71 | 6.77 | 11.4 | 0.261 | 0.0822 | 0.7 |
| 72 | 6.81 | 11.4 | 0.320 | 0.0755 | 1.0 |
| 73 | 6.91 | 11.3 | 0.342 | 0.0812 | 1.1 |
| 74 | 7.00 | 11.3 | 0.179 | 0.0855 | 0.3 |
| 75 | 7.08 | 11.3 | 0.147 | 0.0888 | 0.3 |
| 76 | 7.12 | 11.3 | 0.200 | 0.0783 | 0.4 |
| 77 | 7.21 | 11.2 | 0.253 | 0.0784 | 0.7 |
| 78 | 7.25 | 11.2 | 0.174 | 0.0821 | 0.3 |
| 79 | 7.29 | 11.2 | 0.140 | 0.0941 | 0.2 |
| 80 | 7.32 | 11.2 | 0.151 | 0.0820 | 0.2 |
| 81 | 7.36 | 11.2 | 0.219 | 0.0773 | 0.5 |
| 82 | 7.40 | 11.2 | 0.187 | 0.0879 | 0.5 |
| 83 | 7.44 | 11.2 | 0.219 | 0.0780 | 0.6 |
| 84 | 7.51 | 11.1 | 0.271 | 0.0973 | 0.7 |
| 85 | 7.60 | 11.1 | 0.173 | 0.0967 | 0.2 |
| 86 | 7.64 | 11.1 | 0.103 | 0.0767 | 0.1 |
| 87 | 7.69 | 11.1 | 0.170 | 0.0743 | 0.3 |
| 88 | 7.72 | 11.1 | 0.159 | 0.0762 | 0.2 |
| 89 | 7.78 | 11.0 | 0.144 | 0.1097 | 0.2 |
| 90 | 7.82 | 11.0 | 0.314 | 0.0701 | 1.0 |
| 91 | 7.88 | 11.0 | 0.251 | 0.0932 | 0.6 |
| 92 | 7.93 | 11.0 | 0.159 | 0.0686 | 0.4 |
| 93 | 7.97 | 11.0 | 0.143 | 0.0724 | 0.2 |
| 94 | 8.01 | 11.0 | 0.220 | 0.0736 | 0.6 |
| 95 | 8.04 | 11.0 | 0.238 | 0.0692 | 0.7 |
| 96 | 8.07 | 10.9 | 0.289 | 0.0693 | 1.1 |
| 97 | 8.11 | 10.9 | 0.291 | 0.0713 | 1.0 |
| 98 | 8.17 | 10.9 | 0.193 | 0.0788 | 0.4 |
| 99 | 8.22 | 10.9 | 0.184 | 0.0834 | 0.3 |
| 100 | 8.27 | 10.9 | 0.109 | 0.0839 | 0.1 |
| 101 | 8.30 | 10.9 | 0.164 | 0.0777 | 0.3 |
| 102 | 8.34 | 10.8 | 0.244 | 0.0865 | 0.5 |
| 103 | 8.38 | 10.8 | 0.310 | 0.0787 | 0.9 |
| 104 | 8.42 | 10.8 | 0.400 | 0.0781 | 1.4 |
| 105 | 8.51 | 10.8 | 0.499 | 0.0901 | 1.9 |
| 106 | 8.56 | 10.8 | 0.199 | 0.0803 | 0.4 |
| 107 | 8.63 | 10.7 | 0.402 | 0.1027 | 1.1 |
| 108 | 8.69 | 10.7 | 0.114 | 0.0952 | 0.1 |
| 109 | 8.74 | 10.7 | 0.161 | 0.1133 | 0.2 |
| 110 | 8.82 | 10.7 | 0.184 | 0.0943 | 0.3 |
| 111 | 8.85 | 10.6 | 0.131 | 0.0943 | 0.1 |
| 112 | 8.89 | 10.6 | 0.152 | 0.0981 | 0.2 |
| 113 | 8.96 | 10.6 | 0.300 | 0.0824 | 0.8 |
| 114 | 9.05 | 10.6 | 0.415 | 0.0837 | 1.4 |
| 115 | 9.15 | 10.5 | 0.136 | 0.1058 | 0.1 |
| 116 | 9.21 | 10.5 | 0.142 | 0.1077 | 0.1 |
| 117 | 9.27 | 10.5 | 0.219 | 0.1092 | 0.3 |
| 118 | 9.34 | 10.5 | 0.107 | 0.1096 | 0.1 |
| 119 | 9.39 | 10.4 | 0.241 | 0.1034 | 0.4 |
| 120 | 9.45 | 10.4 | 0.310 | 0.0942 | 0.7 |
| 121 | 9.54 | 10.4 | 0.137 | 0.1176 | 0.1 |
| 122 | 9.60 | 10.3 | 0.220 | 0.1252 | 0.3 |
| 123 | 9.65 | 10.3 | 0.112 | 0.1427 | 0.1 |
| 124 | 9.69 | 10.3 | 0.143 | 0.1223 | 0.1 |
| 125 | 9.73 | 10.3 | 0.117 | 0.1331 | 0.1 |
| 126 | 9.78 | 10.3 | 0.074 | 0.1664 | 0.0 |
| 127 | 9.83 | 10.3 | 0.137 | 0.1085 | 0.1 |
| 128 | 9.89 | 10.2 | 0.114 | 0.1385 | 0.1 |
| 129 | 9.93 | 10.2 | 0.111 | 0.1278 | 0.1 |
| 130 | 9.98 | 10.2 | 0.110 | 0.1198 | 0.1 |
| 131 | 10.01 | 10.2 | 0.149 | 0.1141 | 0.1 |
| 132 | 10.05 | 10.2 | 0.162 | 0.1205 | 0.2 |
| 133 | 10.11 | 10.1 | 0.189 | 0.1171 | 0.2 |
| 134 | 10.22 | 10.1 | 0.134 | 0.0927 | 0.1 |
| 135 | 10.29 | 10.1 | 0.117 | 0.0733 | 0.1 |
| 136 | 10.32 | 10.0 | 0.080 | 0.1193 | 0.0 |
| 137 | 10.37 | 10.0 | 0.101 | 0.1167 | 0.1 |
| 138 | 10.41 | 10.0 | 0.056 | 0.1418 | 0.0 |
| 139 | 10.61 | 9.9 | 0.226 | 0.1241 | 0.3 |
| 140 | 10.71 | 9.9 | 0.270 | 0.1612 | 0.3 |
| 141 | 10.78 | 9.9 | 0.153 | 0.2270 | 0.1 |
| 142 | 10.85 | 9.8 | 0.148 | 0.2558 | 0.1 |
| 143 | 10.92 | 9.8 | 0.300 | 0.2070 | 0.4 |
| 144 | 11.03 | 9.7 | 0.133 | 0.1781 | 0.1 |
| 145 | 11.09 | 9.7 | 0.228 | 0.1691 | 0.3 |
| 146 | 11.15 | 9.7 | 0.155 | 0.2279 | 0.1 |
| 147 | 11.22 | 9.7 | 0.290 | 0.1811 | 0.4 |
| 148 | 11.28 | 9.6 | 0.372 | 0.2185 | 0.4 |
| 149 | 11.45 | 9.6 | 0.534 | 0.2919 | 1.0 |
| 150 | 11.61 | 9.5 | 0.318 | 0.1949 | 0.3 |
| 151 | 11.76 | 9.4 | 0.359 | 0.2031 | 0.4 |
| 152 | 11.87 | 9.4 | 0.467 | 0.1971 | 0.8 |
| 153 | 12.53 | 9.1 | 0.447 | 0.2068 | 0.6 |
| 154 | 12.67 | 9.0 | 0.105 | 0.3426 | 0.0 |
| 155 | 12.71 | 9.0 | 0.181 | 0.2483 | 0.2 |
| 156 | 12.92 | 8.9 | 0.565 | 0.2158 | 0.8 |
| 157 | 13.35 | 8.7 | 0.085 | 0.1507 | 0.0 |
| 158 | 13.60 | 8.6 | 0.069 | 0.2227 | 0.0 |
| 159 | 14.00 | 8.4 | 0.102 | 0.1594 | 0.0 |
| 160 | 14.20 | 8.3 | 0.045 | 0.3508 | 0.0 |
| 161 | 16.52 | 7.2 | 0.039 | 1.1141 | 0.0 |
| 162 | 16.59 | 7.2 | 0.118 | 0.3660 | 0.0 |
| 163 | 16.62 | 7.2 | 0.014 | the rule fails | 0.0 |
| 164 | 16.74 | 7.1 | 0.189 | 0.2114 | 0.1 |
| 165 | 16.82 | 7.1 | 0.055 | the rule fails | 0.0 |
| 166 | 16.84 | 7.1 | 0.119 | 0.3718 | 0.0 |
| 167 | 17.01 | 7.0 | 0.165 | 0.2575 | 0.0 |
| 168 | 17.10 | 7.0 | 0.114 | 0.2880 | 0.0 |

The heat capacity comes to 1.83 MJ/(m³ K), and the last column to 3.09 W/(m K). The mean mode moves at 0.36 km/s and has a width of 0.11 THz, against a mean spacing between branches of 17.12/168 = 0.10 THz. Weighted by the particle conductivity, the median speed is 2.41 km/s, the median lifetime 23 ps and the median mean free path 57 nm.

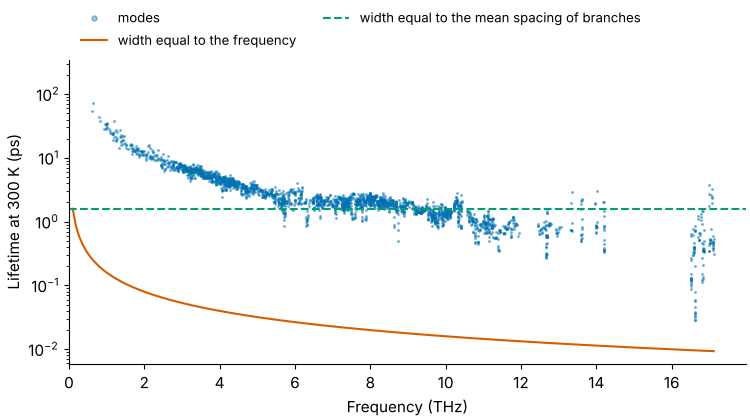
The lifetimes at 300 K of 2,500 modes of ordering F2-1, picked at random from the mesh's distinct wave vectors. Modes below the dashed line overlap their neighbours, as do some above it where branches crowd. Below the solid line a mode would hardly oscillate, and none of those drawn lies there. The short lifetimes in flat branches from 16.6 THz up are probably artefacts of the rule for isotopes, which fails there.

#### The conductivity

Conductivities are in W/(m K). x, y and z are the Cartesian axes in which the conventional cell's unit vectors are a = (1.000, 0.005, −0.001), b = (−0.284, 0.959, −0.001), c = (−0.133, −0.364, 0.922).

| T (K) | xx | yy | zz | yz | xz | xy | Mean as particles | Mean between branches | Mean in total | Width ÷ frequency, capped at 100%, mean by heat capacity |
| --- | --- | --- | --- | --- | --- | --- | --- | --- | --- | --- |
| 50 | 26.146 | 33.034 | 68.286 | 21.548 | 18.017 | 17.414 | 42.472 | 0.016 | 42.489 | 0.1% |
| 100 | 7.969 | 10.020 | 20.597 | 6.698 | 5.528 | 5.117 | 12.776 | 0.086 | 12.862 | 0.2% |
| 150 | 4.518 | 5.666 | 11.614 | 3.798 | 3.124 | 2.855 | 7.111 | 0.155 | 7.266 | 0.4% |
| 200 | 3.194 | 4.008 | 8.216 | 2.691 | 2.214 | 2.010 | 4.935 | 0.205 | 5.139 | 0.6% |
| 300 | 2.079 | 2.620 | 5.379 | 1.758 | 1.452 | 1.310 | 3.095 | 0.264 | 3.359 | 0.9% |
| 400 | 1.583 | 2.004 | 4.117 | 1.338 | 1.110 | 1.001 | 2.270 | 0.298 | 2.568 | 1.3% |
| 500 | 1.301 | 1.654 | 3.395 | 1.096 | 0.913 | 0.824 | 1.797 | 0.319 | 2.117 | 1.6% |
| 600 | 1.119 | 1.427 | 2.924 | 0.936 | 0.783 | 0.708 | 1.490 | 0.334 | 1.823 | 1.9% |
| 750 | 0.941 | 1.206 | 2.458 | 0.776 | 0.652 | 0.593 | 1.186 | 0.349 | 1.535 | 2.4% |
| 900 | 0.826 | 1.061 | 2.149 | 0.669 | 0.564 | 0.517 | 0.986 | 0.359 | 1.346 | 2.9% |

At 300 K the principal values are 1.01, 2.10 and 6.97, and the terms between branches give 8% of the mean. From 300 to 600 K the mean goes as T to the power −0.88, where particles with a classical heat capacity would give −1. The value at 50 K hangs on few modes, and is the least sure.

With the heat capacity C, the mean conductivity gives the diffusivity κ/C, which sets how fast a change of temperature spreads, and the effusivity √(κC), which sets how much heat a surface takes up.

| T (K) | κ (W/(m K)) | C (MJ/(m³ K)) | Diffusivity (mm²/s) | Effusivity (W √s/(m² K)) |
| --- | --- | --- | --- | --- |
| 100 | 12.9 | 0.907 | 14.2 | 3420 |
| 300 | 3.36 | 1.83 | 1.83 | 2480 |
| 600 | 1.82 | 2.03 | 0.898 | 1920 |

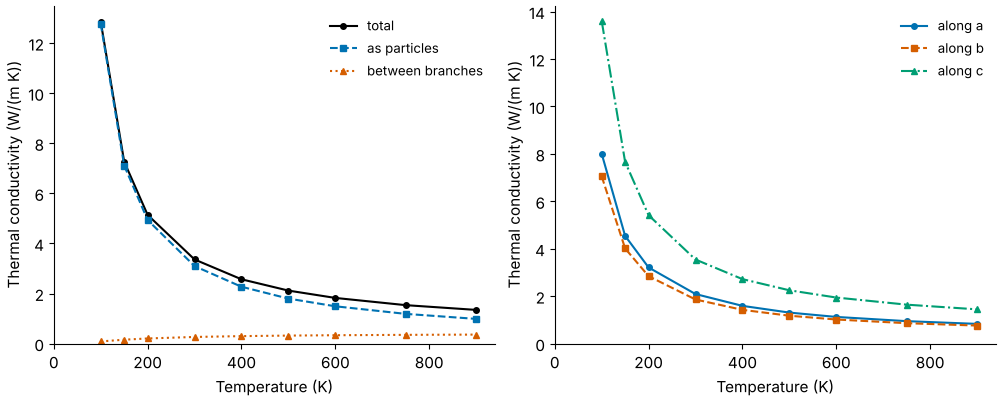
The lattice's thermal conductivity of ordering F2-1, from the first run (on a mesh, with Lorentzian lines), as the mean over directions with its two parts (left), and in total along the conventional cell's axes (right).

#### Which phonons carry it

| Frequency (THz) | Particle conductivity at 300 K (mW/(m K)) |
| --- | --- |
| 0.00 to 0.86 | 561.6 |
| 0.86 to 1.71 | 1566.4 |
| 1.71 to 2.57 | 676.0 |
| 2.57 to 3.42 | 132.6 |
| 3.42 to 4.28 | 42.5 |
| 4.28 to 5.14 | 36.6 |
| 5.14 to 5.99 | 23.0 |
| 5.99 to 6.85 | 22.6 |
| 6.85 to 7.70 | 6.7 |
| 7.70 to 8.56 | 11.9 |
| 8.56 to 9.42 | 5.5 |
| 9.42 to 10.27 | 2.5 |
| 10.27 to 11.13 | 1.7 |
| 11.13 to 11.98 | 3.4 |
| 11.98 to 12.84 | 0.9 |
| 12.84 to 13.70 | 0.7 |
| 13.70 to 14.55 | 0.0 |
| 14.55 to 15.41 | 0.0 |
| 15.41 to 16.27 | 0.0 |
| 16.27 to 17.12 | 0.2 |

| Mean free path up to (nm) | Share of the particle conductivity |
| --- | --- |
| 0.48 | 0.4% |
| 0.96 | 1.1% |
| 1.9 | 2.8% |
| 3.9 | 5.6% |
| 7.7 | 8.0% |
| 15 | 12.2% |
| 31 | 27.5% |
| 62 | 52.5% |
| 124 | 74.0% |

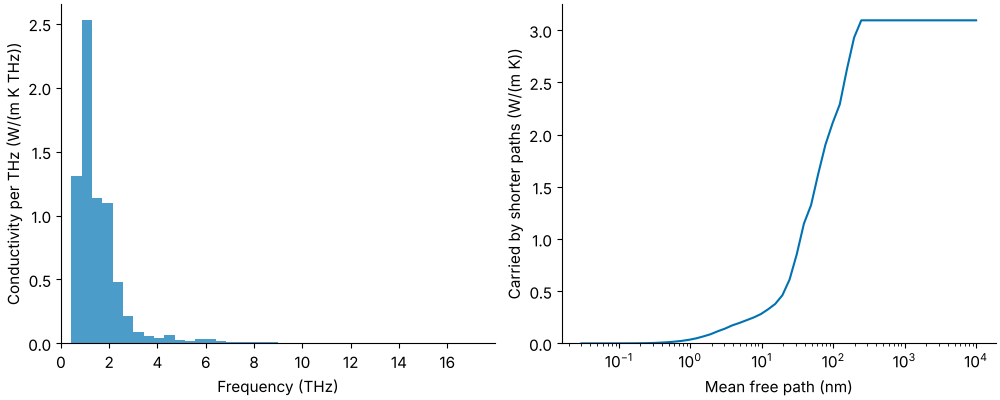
Which phonons of ordering F2-1 carry the particle part of the conductivity at 300 K, by frequency (left) and accumulated over mean free path (right). Half of it comes from under 1.2 THz, and half from paths shorter than 57 nm.

Walls a distance L apart add a rate of about v/L to each mode. This is the mean conductivity with them, taking the terms between branches as unchanged, beside that of an isotopically pure crystal.

| T (K) | Large crystal | L = 10 nm | L = 30 nm | L = 100 nm | L = 1,000 nm | No isotopes |
| --- | --- | --- | --- | --- | --- | --- |
| 100 | 12.9 | 0.947 | 2.00 | 4.16 | 9.86 | 13.1 |
| 300 | 3.36 | 0.924 | 1.46 | 2.20 | 3.14 | 3.38 |
| 600 | 1.82 | 0.821 | 1.13 | 1.47 | 1.77 | 1.83 |

#### Convergence

At 300 K, as means over directions in W/(m K):

| Run | Wave vectors | Range of the constants (Å) | As particles | Between branches | Total |
| --- | --- | --- | --- | --- | --- |
| Main | 80 | 5.73 | 3.095 | 0.264 | 3.359 |
| Coarser mesh | 27 | 5.73 | 2.631 | 0.252 | 2.883 |
| Coarser mesh and shorter range | 27 | 4.70 | 3.306 | 0.241 | 3.547 |

The runs' differences give an error bar on the mean at 300 K. Where the finer mesh gives more, what a mesh misses is taken to go as its spacing.

| Source | Arithmetic | Change (W/(m K)) |
| --- | --- | --- |
| Mesh, carried on to an endless one | (3.359 − 2.883)/(∛(80/27) − 1) | 1.091 |
| Range of the constants | 3.547 − 2.883 | 0.664 |

The root of the sum of their squares is 1.277 W/(m K).

A finite mesh misses the longest sound waves, and relaxation times treat collisions that keep the crystal momentum as if they resisted the flow. Both tend to make the value too low, and leaving out four-phonon scattering and defects makes it too high.

### Ordering F2-7

The structure (56 atoms in the primitive cell) is at rest in the potential, and its harmonic constants come from a supercell of 2184 atoms.

#### How anharmonic it is

Six supercells were drawn at each temperature from the harmonic phonons' own distribution of displacements, with zero-point motion and without modes under 0.3 THz. The measure is the rms of the force that the harmonic constants miss, over the rms of the whole force. The test's supercell is smaller than the phonons', and has harmonic constants of its own. Perturbation theory is taken here to be rough where that passes 0.4.

| T (K) | All atoms | P | S | Cl | Ti | V | Nb | Ta |
| --- | --- | --- | --- | --- | --- | --- | --- | --- |
| 100 | 0.156 | 0.170 | 0.153 | 0.176 | 0.157 | 0.172 | 0.144 | 0.169 |
| 300 | 0.202 | 0.192 | 0.195 | 0.225 | 0.230 | 0.234 | 0.163 | 0.200 |
| 600 | 0.273 | 0.239 | 0.262 | 0.289 | 0.312 | 0.314 | 0.253 | 0.262 |

#### Third-order force constants

Each atom of the primitive cell was moved by ±0.03 Å along each axis, together with each atom within 6.08 Å of it, in a supercell of 168 atoms. That took 97,488 supercells. From the force F on a third atom, Φ = −[F(+,+) − F(+,−) − F(−,+) + F(−,−)]/(4h²), where h is the step. The constants were kept for the 66,152 ordered sets of three atoms, the first in the primitive cell, that all lie within that range of one another. They should not depend on the order of the three, and averaging over the orders changed them by 1.47%. They should also sum to zero over any one atom, since moving the whole crystal costs nothing. The cut-off breaks that rule slightly, and restoring it changed them by 1.90%.

#### Widths

A mode decays into two others, or merges with one, at a rate given by the golden rule, and its width is that rate over 2π. The sum runs over a mesh of 80 wave vectors, of which 42 are distinct, with tetrahedra for the conservation of energy. Natural isotopes add a width that doesn't depend on temperature. Widths here are full widths in THz, and a lifetime is τ = 1/(2π × width). These are the optical modes at Γ. The rule fails for a mode that is wider than its frequency, and overstates the isotopes' width in a flat branch. No separate long-range electric term is added to the phonons, so the splitting of longitudinal from transverse optical modes is missing at Γ and rough near it.

| Mode | THz | Width at 100 K | 300 K | 600 K | From isotopes | Lifetime at 300 K (ps) |
| --- | --- | --- | --- | --- | --- | --- |
| 4 | 1.84 | 0.0043 | 0.0180 | 0.0375 | 0.0000 | 8.83 |
| 5 | 2.22 | 0.0050 | 0.0217 | 0.0455 | 0.0000 | 7.34 |
| 6 | 2.25 | 0.0058 | 0.0263 | 0.0555 | 0.0000 | 6.04 |
| 7 | 2.32 | 0.0040 | 0.0196 | 0.0416 | 0.0001 | 8.10 |
| 8 | 2.38 | 0.0041 | 0.0181 | 0.0379 | 0.0000 | 8.77 |
| 9 | 2.43 | 0.0059 | 0.0255 | 0.0535 | 0.0001 | 6.22 |
| 10 | 2.46 | 0.0058 | 0.0245 | 0.0511 | 0.0001 | 6.48 |
| 11 | 2.52 | 0.0046 | 0.0214 | 0.0454 | 0.0001 | 7.37 |
| 12 | 2.59 | 0.0058 | 0.0258 | 0.0542 | 0.0001 | 6.15 |
| 13 | 2.77 | 0.0043 | 0.0199 | 0.0421 | 0.0001 | 7.92 |
| 14 | 2.81 | 0.0047 | 0.0214 | 0.0452 | 0.0002 | 7.35 |
| 15 | 3.05 | 0.0064 | 0.0308 | 0.0654 | 0.0007 | 5.06 |
| 16 | 3.15 | 0.0058 | 0.0279 | 0.0592 | 0.0004 | 5.63 |
| 17 | 3.19 | 0.0056 | 0.0252 | 0.0530 | 0.0006 | 6.19 |
| 18 | 3.23 | 0.0048 | 0.0212 | 0.0445 | 0.0012 | 7.12 |
| 19 | 3.25 | 0.0049 | 0.0227 | 0.0481 | 0.0005 | 6.86 |
| 20 | 3.30 | 0.0060 | 0.0280 | 0.0593 | 0.0008 | 5.53 |
| 21 | 3.36 | 0.0055 | 0.0238 | 0.0499 | 0.0009 | 6.43 |
| 22 | 3.40 | 0.0069 | 0.0319 | 0.0675 | 0.0009 | 4.85 |
| 23 | 3.44 | 0.0066 | 0.0308 | 0.0653 | 0.0011 | 4.99 |
| 24 | 3.49 | 0.0046 | 0.0206 | 0.0434 | 0.0014 | 7.21 |
| 25 | 3.55 | 0.0051 | 0.0237 | 0.0501 | 0.0006 | 6.54 |
| 26 | 3.64 | 0.0073 | 0.0353 | 0.0749 | 0.0007 | 4.42 |
| 27 | 3.72 | 0.0070 | 0.0318 | 0.0672 | 0.0014 | 4.79 |
| 28 | 3.89 | 0.0065 | 0.0303 | 0.0639 | 0.0008 | 5.12 |
| 29 | 3.95 | 0.0061 | 0.0300 | 0.0637 | 0.0010 | 5.14 |
| 30 | 4.00 | 0.0069 | 0.0322 | 0.0681 | 0.0012 | 4.78 |
| 31 | 4.06 | 0.0092 | 0.0464 | 0.0989 | 0.0008 | 3.37 |
| 32 | 4.11 | 0.0090 | 0.0426 | 0.0901 | 0.0008 | 3.67 |
| 33 | 4.17 | 0.0088 | 0.0396 | 0.0834 | 0.0011 | 3.91 |
| 34 | 4.20 | 0.0087 | 0.0372 | 0.0779 | 0.0010 | 4.17 |
| 35 | 4.24 | 0.0080 | 0.0345 | 0.0725 | 0.0010 | 4.48 |
| 36 | 4.27 | 0.0088 | 0.0349 | 0.0726 | 0.0015 | 4.37 |
| 37 | 4.31 | 0.0100 | 0.0418 | 0.0873 | 0.0018 | 3.65 |
| 38 | 4.43 | 0.0086 | 0.0396 | 0.0838 | 0.0010 | 3.92 |
| 39 | 4.48 | 0.0085 | 0.0376 | 0.0791 | 0.0008 | 4.14 |
| 40 | 4.52 | 0.0096 | 0.0422 | 0.0886 | 0.0019 | 3.61 |
| 41 | 4.56 | 0.0091 | 0.0399 | 0.0839 | 0.0017 | 3.82 |
| 42 | 4.69 | 0.0119 | 0.0515 | 0.1079 | 0.0073 | 2.71 |
| 43 | 4.70 | 0.0104 | 0.0402 | 0.0832 | 0.0029 | 3.69 |
| 44 | 4.77 | 0.0098 | 0.0431 | 0.0905 | 0.0039 | 3.39 |
| 45 | 4.83 | 0.0104 | 0.0427 | 0.0889 | 0.0078 | 3.15 |
| 46 | 4.85 | 0.0101 | 0.0414 | 0.0864 | 0.0038 | 3.52 |
| 47 | 4.92 | 0.0120 | 0.0485 | 0.1011 | 0.0018 | 3.16 |
| 48 | 4.96 | 0.0102 | 0.0436 | 0.0913 | 0.0046 | 3.30 |
| 49 | 5.13 | 0.0125 | 0.0506 | 0.1053 | 0.0037 | 2.93 |
| 50 | 5.16 | 0.0140 | 0.0612 | 0.1286 | 0.0022 | 2.51 |
| 51 | 5.26 | 0.0116 | 0.0537 | 0.1140 | 0.0016 | 2.88 |
| 52 | 5.31 | 0.0136 | 0.0538 | 0.1120 | 0.0067 | 2.63 |
| 53 | 5.43 | 0.0125 | 0.0485 | 0.1006 | 0.0049 | 2.98 |
| 54 | 5.45 | 0.0197 | 0.1041 | 0.2228 | 0.0050 | 1.46 |
| 55 | 5.48 | 0.0178 | 0.0939 | 0.2011 | 0.0057 | 1.60 |
| 56 | 5.50 | 0.0132 | 0.0511 | 0.1061 | 0.0007 | 3.07 |
| 57 | 5.58 | 0.0183 | 0.0732 | 0.1524 | 0.0101 | 1.91 |
| 58 | 5.60 | 0.0146 | 0.0620 | 0.1302 | 0.0078 | 2.28 |
| 59 | 5.64 | 0.0149 | 0.0571 | 0.1183 | 0.0157 | 2.18 |
| 60 | 5.73 | 0.0183 | 0.0715 | 0.1483 | 0.0185 | 1.77 |
| 61 | 5.77 | 0.0132 | 0.0516 | 0.1074 | 0.0103 | 2.57 |
| 62 | 6.05 | 0.0164 | 0.0633 | 0.1316 | 0.0036 | 2.38 |
| 63 | 6.06 | 0.0198 | 0.0797 | 0.1665 | 0.0012 | 1.97 |
| 64 | 6.17 | 0.0123 | 0.0435 | 0.0892 | 0.0096 | 3.00 |
| 65 | 6.30 | 0.0187 | 0.0697 | 0.1437 | 0.0842 | 1.03 |
| 66 | 6.37 | 0.0189 | 0.0775 | 0.1629 | 0.0393 | 1.36 |
| 67 | 6.54 | 0.0157 | 0.0557 | 0.1145 | 0.0134 | 2.30 |
| 68 | 6.61 | 0.0199 | 0.0715 | 0.1478 | 0.0306 | 1.56 |
| 69 | 6.65 | 0.0190 | 0.0814 | 0.1733 | 0.0049 | 1.85 |
| 70 | 6.67 | 0.0176 | 0.0640 | 0.1322 | 0.0167 | 1.97 |
| 71 | 6.73 | 0.0171 | 0.0603 | 0.1242 | 0.0317 | 1.73 |
| 72 | 6.76 | 0.0177 | 0.0596 | 0.1220 | 0.0350 | 1.68 |
| 73 | 6.85 | 0.0259 | 0.0848 | 0.1729 | 0.0030 | 1.81 |
| 74 | 7.00 | 0.0227 | 0.0807 | 0.1670 | 0.0029 | 1.90 |
| 75 | 7.02 | 0.0181 | 0.0675 | 0.1406 | 0.0037 | 2.24 |
| 76 | 7.14 | 0.0222 | 0.0795 | 0.1641 | 0.0014 | 1.97 |
| 77 | 7.16 | 0.0180 | 0.0645 | 0.1328 | 0.0031 | 2.35 |
| 78 | 7.20 | 0.0183 | 0.0656 | 0.1356 | 0.0027 | 2.33 |
| 79 | 7.27 | 0.0188 | 0.0616 | 0.1256 | 0.0629 | 1.28 |
| 80 | 7.30 | 0.0207 | 0.0725 | 0.1494 | 0.0168 | 1.78 |
| 81 | 7.37 | 0.0234 | 0.0819 | 0.1683 | 0.0151 | 1.64 |
| 82 | 7.44 | 0.0212 | 0.0713 | 0.1466 | 0.0238 | 1.67 |
| 83 | 7.47 | 0.0183 | 0.0590 | 0.1200 | 0.0041 | 2.52 |
| 84 | 7.53 | 0.0204 | 0.0682 | 0.1397 | 0.0039 | 2.21 |
| 85 | 7.57 | 0.0177 | 0.0608 | 0.1253 | 0.0105 | 2.23 |
| 86 | 7.60 | 0.0214 | 0.0705 | 0.1440 | 0.0073 | 2.05 |
| 87 | 7.65 | 0.0167 | 0.0545 | 0.1113 | 0.0059 | 2.63 |
| 88 | 7.69 | 0.0191 | 0.0609 | 0.1237 | 0.0065 | 2.36 |
| 89 | 7.75 | 0.0169 | 0.0576 | 0.1182 | 0.0000 | 2.76 |
| 90 | 7.85 | 0.0196 | 0.0643 | 0.1313 | 0.0073 | 2.23 |
| 91 | 7.87 | 0.0186 | 0.0600 | 0.1222 | 0.0158 | 2.10 |
| 92 | 7.88 | 0.0189 | 0.0602 | 0.1224 | 0.0082 | 2.33 |
| 93 | 7.92 | 0.0229 | 0.0746 | 0.1528 | 0.0070 | 1.95 |
| 94 | 8.02 | 0.0199 | 0.0615 | 0.1247 | 0.0171 | 2.02 |
| 95 | 8.07 | 0.0231 | 0.0917 | 0.1978 | 0.0488 | 1.13 |
| 96 | 8.16 | 0.0201 | 0.0662 | 0.1363 | 0.0088 | 2.12 |
| 97 | 8.17 | 0.0192 | 0.0645 | 0.1340 | 0.0011 | 2.43 |
| 98 | 8.23 | 0.0206 | 0.0793 | 0.1705 | 0.0075 | 1.84 |
| 99 | 8.24 | 0.0174 | 0.0592 | 0.1234 | 0.0085 | 2.35 |
| 100 | 8.28 | 0.0280 | 0.0903 | 0.1876 | 0.0122 | 1.55 |
| 101 | 8.33 | 0.0257 | 0.0789 | 0.1616 | 0.0144 | 1.71 |
| 102 | 8.36 | 0.0198 | 0.0596 | 0.1207 | 0.0026 | 2.56 |
| 103 | 8.38 | 0.0212 | 0.0770 | 0.1631 | 0.0080 | 1.87 |
| 104 | 8.44 | 0.0220 | 0.0640 | 0.1292 | 0.0156 | 2.00 |
| 105 | 8.46 | 0.0267 | 0.0784 | 0.1585 | 0.0032 | 1.95 |
| 106 | 8.50 | 0.0205 | 0.0745 | 0.1574 | 0.0038 | 2.03 |
| 107 | 8.58 | 0.0236 | 0.0862 | 0.1794 | 0.0339 | 1.33 |
| 108 | 8.62 | 0.0219 | 0.0834 | 0.1794 | 0.0058 | 1.78 |
| 109 | 8.71 | 0.0226 | 0.0725 | 0.1503 | 0.0398 | 1.42 |
| 110 | 8.78 | 0.0297 | 0.0823 | 0.1645 | 0.0114 | 1.70 |
| 111 | 8.83 | 0.0198 | 0.0582 | 0.1185 | 0.0099 | 2.34 |
| 112 | 8.88 | 0.0294 | 0.0834 | 0.1677 | 0.0137 | 1.64 |
| 113 | 8.96 | 0.0281 | 0.0758 | 0.1510 | 0.0058 | 1.95 |
| 114 | 9.02 | 0.0334 | 0.0896 | 0.1782 | 0.0015 | 1.75 |
| 115 | 9.11 | 0.0377 | 0.0956 | 0.1884 | 0.0153 | 1.44 |
| 116 | 9.19 | 0.0302 | 0.0771 | 0.1522 | 0.0039 | 1.96 |
| 117 | 9.23 | 0.0285 | 0.0806 | 0.1620 | 0.0139 | 1.68 |
| 118 | 9.32 | 0.0353 | 0.0907 | 0.1791 | 0.0356 | 1.26 |
| 119 | 9.38 | 0.0409 | 0.1001 | 0.1962 | 0.0186 | 1.34 |
| 120 | 9.47 | 0.0336 | 0.0861 | 0.1703 | 0.0496 | 1.17 |
| 121 | 9.50 | 0.0423 | 0.1086 | 0.2151 | 0.0000 | 1.47 |
| 122 | 9.55 | 0.0384 | 0.0965 | 0.1906 | 0.0358 | 1.20 |
| 123 | 9.62 | 0.0317 | 0.0809 | 0.1601 | 0.0436 | 1.28 |
| 124 | 9.63 | 0.0495 | 0.1250 | 0.2463 | 0.0305 | 1.02 |
| 125 | 9.66 | 0.0339 | 0.0853 | 0.1679 | 0.0188 | 1.53 |
| 126 | 9.71 | 0.0591 | 0.1406 | 0.2742 | 0.0549 | 0.814 |
| 127 | 9.75 | 0.0426 | 0.1067 | 0.2106 | 0.0327 | 1.14 |
| 128 | 9.78 | 0.0395 | 0.0974 | 0.1912 | 0.0000 | 1.63 |
| 129 | 9.90 | 0.0438 | 0.1043 | 0.2034 | 0.0000 | 1.53 |
| 130 | 9.96 | 0.0423 | 0.1010 | 0.1970 | 0.0656 | 0.955 |
| 131 | 9.99 | 0.0425 | 0.1029 | 0.2020 | 0.0376 | 1.13 |
| 132 | 10.03 | 0.0416 | 0.0979 | 0.1903 | 0.0533 | 1.05 |
| 133 | 10.06 | 0.0390 | 0.0928 | 0.1807 | 0.0361 | 1.24 |
| 134 | 10.17 | 0.0314 | 0.0745 | 0.1450 | 0.0001 | 2.13 |
| 135 | 10.22 | 0.0291 | 0.0685 | 0.1332 | 0.0155 | 1.89 |
| 136 | 10.29 | 0.0594 | 0.1367 | 0.2650 | 0.0182 | 1.03 |
| 137 | 10.32 | 0.0392 | 0.0910 | 0.1766 | 0.0000 | 1.75 |
| 138 | 10.49 | 0.0689 | 0.1590 | 0.3081 | 0.0534 | 0.749 |
| 139 | 10.57 | 0.0469 | 0.1060 | 0.2047 | 0.0000 | 1.50 |
| 140 | 10.60 | 0.0496 | 0.1135 | 0.2197 | 0.0773 | 0.834 |
| 141 | 10.65 | 0.0391 | 0.0895 | 0.1733 | 0.0000 | 1.78 |
| 142 | 10.70 | 0.0463 | 0.1050 | 0.2029 | 0.0220 | 1.25 |
| 143 | 10.82 | 0.0459 | 0.1039 | 0.2007 | 0.0804 | 0.864 |
| 144 | 10.91 | 0.0682 | 0.1503 | 0.2893 | 0.0000 | 1.06 |
| 145 | 11.10 | 0.0470 | 0.1057 | 0.2040 | 0.0000 | 1.51 |
| 146 | 11.17 | 0.0505 | 0.1119 | 0.2154 | 0.0016 | 1.40 |
| 147 | 11.21 | 0.0558 | 0.1238 | 0.2385 | 0.0650 | 0.843 |
| 148 | 11.29 | 0.0478 | 0.1052 | 0.2023 | 0.0000 | 1.51 |
| 149 | 11.58 | 0.1047 | 0.2249 | 0.4308 | 0.0118 | 0.673 |
| 150 | 11.61 | 0.1064 | 0.2274 | 0.4352 | 0.0987 | 0.488 |
| 151 | 11.88 | 0.0948 | 0.2011 | 0.3844 | 0.2139 | 0.383 |
| 152 | 11.90 | 0.0765 | 0.1635 | 0.3128 | 0.0269 | 0.836 |
| 153 | 12.37 | 0.0506 | 0.1100 | 0.2108 | 0.0965 | 0.771 |
| 154 | 12.47 | 0.0894 | 0.1849 | 0.3516 | 0.0000 | 0.861 |
| 155 | 12.62 | 0.0599 | 0.1254 | 0.2390 | 0.0389 | 0.969 |
| 156 | 13.02 | 0.1314 | 0.2639 | 0.4991 | 0.0326 | 0.537 |
| 157 | 13.45 | 0.0335 | 0.0661 | 0.1246 | 0.0000 | 2.41 |
| 158 | 13.67 | 0.0300 | 0.0593 | 0.1118 | 0.4017 | 0.345 |
| 159 | 13.91 | 0.0369 | 0.0702 | 0.1314 | 0.0000 | 2.27 |
| 160 | 14.13 | 0.0375 | 0.0707 | 0.1321 | the rule fails | none |
| 161 | 16.43 | 0.0786 | 0.1319 | 0.2399 | the rule fails | none |
| 162 | 16.53 | 0.1390 | 0.2315 | 0.4204 | 0.0268 | 0.616 |
| 163 | 16.63 | 0.0681 | 0.1132 | 0.2053 | 0.3686 | 0.330 |
| 164 | 16.67 | 0.1009 | 0.1673 | 0.3033 | 0.0142 | 0.877 |
| 165 | 16.78 | 0.0602 | 0.0997 | 0.1808 | 0.0039 | 1.54 |
| 166 | 16.84 | 0.0391 | 0.0647 | 0.1172 | 0.0828 | 1.08 |
| 167 | 16.96 | 0.0771 | 0.1273 | 0.2305 | 0.3697 | 0.320 |
| 168 | 17.07 | 0.0691 | 0.1135 | 0.2052 | the rule fails | none |

Over the whole mesh at 300 K, with the branches numbered by frequency and the means weighted by heat capacity:

| Branch | Mean THz | Heat capacity (kJ/(m³ K)) | Mean speed (km/s) | Mean width (THz) | Particle conductivity (mW/(m K)) |
| --- | --- | --- | --- | --- | --- |
| 1 | 0.96 | 12.4 | 1.798 | 0.0061 | 479.3 |
| 2 | 1.14 | 12.4 | 1.873 | 0.0075 | 496.2 |
| 3 | 1.38 | 12.4 | 2.195 | 0.0094 | 608.7 |
| 4 | 1.65 | 12.5 | 1.167 | 0.0134 | 89.8 |
| 5 | 1.84 | 12.5 | 1.440 | 0.0145 | 119.9 |
| 6 | 1.96 | 12.5 | 1.567 | 0.0164 | 124.0 |
| 7 | 2.13 | 12.4 | 1.488 | 0.0182 | 103.5 |
| 8 | 2.33 | 12.4 | 0.754 | 0.0238 | 21.9 |
| 9 | 2.44 | 12.4 | 0.647 | 0.0263 | 14.9 |
| 10 | 2.57 | 12.4 | 0.845 | 0.0237 | 26.1 |
| 11 | 2.70 | 12.4 | 0.696 | 0.0244 | 20.8 |
| 12 | 2.78 | 12.4 | 0.715 | 0.0239 | 18.5 |
| 13 | 2.89 | 12.3 | 0.623 | 0.0236 | 14.6 |
| 14 | 2.97 | 12.3 | 0.479 | 0.0237 | 9.1 |
| 15 | 3.04 | 12.3 | 0.419 | 0.0256 | 6.0 |
| 16 | 3.11 | 12.3 | 0.391 | 0.0249 | 5.6 |
| 17 | 3.16 | 12.3 | 0.339 | 0.0258 | 4.0 |
| 18 | 3.22 | 12.3 | 0.335 | 0.0247 | 4.2 |
| 19 | 3.27 | 12.3 | 0.370 | 0.0245 | 5.4 |
| 20 | 3.32 | 12.3 | 0.401 | 0.0256 | 6.0 |
| 21 | 3.38 | 12.3 | 0.292 | 0.0268 | 2.7 |
| 22 | 3.43 | 12.3 | 0.352 | 0.0277 | 3.6 |
| 23 | 3.48 | 12.2 | 0.363 | 0.0283 | 3.8 |
| 24 | 3.53 | 12.2 | 0.336 | 0.0291 | 3.5 |
| 25 | 3.59 | 12.2 | 0.351 | 0.0292 | 3.6 |
| 26 | 3.66 | 12.2 | 0.297 | 0.0298 | 2.6 |
| 27 | 3.74 | 12.2 | 0.301 | 0.0318 | 2.4 |
| 28 | 3.81 | 12.2 | 0.291 | 0.0308 | 2.4 |
| 29 | 3.88 | 12.2 | 0.338 | 0.0326 | 3.0 |
| 30 | 3.94 | 12.2 | 0.286 | 0.0359 | 2.4 |
| 31 | 3.99 | 12.2 | 0.336 | 0.0360 | 2.6 |
| 32 | 4.04 | 12.1 | 0.282 | 0.0368 | 1.8 |
| 33 | 4.09 | 12.1 | 0.254 | 0.0392 | 1.5 |
| 34 | 4.14 | 12.1 | 0.263 | 0.0389 | 1.5 |
| 35 | 4.20 | 12.1 | 0.348 | 0.0386 | 2.7 |
| 36 | 4.26 | 12.1 | 0.344 | 0.0400 | 2.6 |
| 37 | 4.30 | 12.1 | 0.320 | 0.0404 | 2.2 |
| 38 | 4.37 | 12.1 | 0.348 | 0.0402 | 2.5 |
| 39 | 4.42 | 12.1 | 0.377 | 0.0403 | 3.0 |
| 40 | 4.48 | 12.0 | 0.484 | 0.0425 | 4.6 |
| 41 | 4.54 | 12.0 | 0.374 | 0.0431 | 2.6 |
| 42 | 4.60 | 12.0 | 0.426 | 0.0462 | 3.1 |
| 43 | 4.66 | 12.0 | 0.409 | 0.0477 | 2.8 |
| 44 | 4.70 | 12.0 | 0.386 | 0.0469 | 2.5 |
| 45 | 4.76 | 12.0 | 0.268 | 0.0502 | 1.3 |
| 46 | 4.81 | 12.0 | 0.255 | 0.0538 | 1.1 |
| 47 | 4.87 | 12.0 | 0.286 | 0.0486 | 1.4 |
| 48 | 4.94 | 11.9 | 0.333 | 0.0502 | 2.0 |
| 49 | 5.07 | 11.9 | 0.410 | 0.0550 | 2.4 |
| 50 | 5.16 | 11.9 | 0.363 | 0.0584 | 1.8 |
| 51 | 5.22 | 11.9 | 0.294 | 0.0580 | 1.2 |
| 52 | 5.34 | 11.8 | 0.288 | 0.0581 | 1.1 |
| 53 | 5.44 | 11.8 | 0.206 | 0.0793 | 0.5 |
| 54 | 5.47 | 11.8 | 0.168 | 0.0758 | 0.3 |
| 55 | 5.52 | 11.8 | 0.220 | 0.0772 | 0.6 |
| 56 | 5.56 | 11.8 | 0.184 | 0.0747 | 0.4 |
| 57 | 5.62 | 11.8 | 0.262 | 0.0783 | 0.8 |
| 58 | 5.66 | 11.7 | 0.243 | 0.0900 | 0.6 |
| 59 | 5.73 | 11.7 | 0.549 | 0.0721 | 3.1 |
| 60 | 5.78 | 11.7 | 0.418 | 0.0739 | 2.1 |
| 61 | 5.82 | 11.7 | 0.497 | 0.0901 | 2.7 |
| 62 | 6.01 | 11.6 | 0.143 | 0.0733 | 0.3 |
| 63 | 6.08 | 11.6 | 0.344 | 0.0773 | 1.4 |
| 64 | 6.17 | 11.6 | 0.258 | 0.0738 | 0.7 |
| 65 | 6.29 | 11.6 | 0.156 | 0.1543 | 0.1 |
| 66 | 6.36 | 11.5 | 0.161 | 0.1292 | 0.2 |
| 67 | 6.49 | 11.5 | 0.371 | 0.0795 | 1.7 |
| 68 | 6.56 | 11.5 | 0.222 | 0.0841 | 0.5 |
| 69 | 6.61 | 11.5 | 0.176 | 0.0835 | 0.3 |
| 70 | 6.69 | 11.4 | 0.272 | 0.0926 | 0.8 |
| 71 | 6.75 | 11.4 | 0.235 | 0.0874 | 0.5 |
| 72 | 6.80 | 11.4 | 0.308 | 0.0756 | 1.1 |
| 73 | 6.88 | 11.4 | 0.235 | 0.0814 | 0.8 |
| 74 | 6.98 | 11.3 | 0.276 | 0.0790 | 0.9 |
| 75 | 7.05 | 11.3 | 0.203 | 0.0830 | 0.4 |
| 76 | 7.11 | 11.3 | 0.305 | 0.0825 | 1.0 |
| 77 | 7.17 | 11.3 | 0.251 | 0.0818 | 0.7 |
| 78 | 7.24 | 11.3 | 0.199 | 0.0840 | 0.4 |
| 79 | 7.27 | 11.2 | 0.154 | 0.0897 | 0.2 |
| 80 | 7.31 | 11.2 | 0.172 | 0.0858 | 0.3 |
| 81 | 7.38 | 11.2 | 0.181 | 0.0887 | 0.4 |
| 82 | 7.43 | 11.2 | 0.244 | 0.0845 | 0.6 |
| 83 | 7.49 | 11.2 | 0.263 | 0.0845 | 0.8 |
| 84 | 7.55 | 11.1 | 0.203 | 0.0766 | 0.4 |
| 85 | 7.59 | 11.1 | 0.199 | 0.0737 | 0.4 |
| 86 | 7.63 | 11.1 | 0.192 | 0.0746 | 0.5 |
| 87 | 7.67 | 11.1 | 0.181 | 0.0698 | 0.5 |
| 88 | 7.72 | 11.1 | 0.163 | 0.0691 | 0.3 |
| 89 | 7.78 | 11.1 | 0.086 | 0.0743 | 0.1 |
| 90 | 7.84 | 11.0 | 0.189 | 0.0667 | 0.4 |
| 91 | 7.89 | 11.0 | 0.186 | 0.0853 | 0.3 |
| 92 | 7.93 | 11.0 | 0.164 | 0.0727 | 0.3 |
| 93 | 7.96 | 11.0 | 0.157 | 0.0800 | 0.3 |
| 94 | 8.02 | 11.0 | 0.186 | 0.0733 | 0.4 |
| 95 | 8.07 | 11.0 | 0.189 | 0.0842 | 0.4 |
| 96 | 8.11 | 10.9 | 0.224 | 0.0777 | 0.6 |
| 97 | 8.15 | 10.9 | 0.147 | 0.0817 | 0.2 |
| 98 | 8.19 | 10.9 | 0.166 | 0.0775 | 0.3 |
| 99 | 8.23 | 10.9 | 0.133 | 0.0734 | 0.2 |
| 100 | 8.28 | 10.9 | 0.178 | 0.0811 | 0.4 |
| 101 | 8.31 | 10.9 | 0.176 | 0.0839 | 0.3 |
| 102 | 8.34 | 10.9 | 0.211 | 0.0829 | 0.4 |
| 103 | 8.39 | 10.8 | 0.168 | 0.0864 | 0.3 |
| 104 | 8.45 | 10.8 | 0.199 | 0.0862 | 0.4 |
| 105 | 8.50 | 10.8 | 0.212 | 0.0885 | 0.4 |
| 106 | 8.54 | 10.8 | 0.152 | 0.0842 | 0.2 |
| 107 | 8.58 | 10.8 | 0.091 | 0.1058 | 0.1 |
| 108 | 8.64 | 10.7 | 0.223 | 0.0998 | 0.4 |
| 109 | 8.71 | 10.7 | 0.145 | 0.1043 | 0.1 |
| 110 | 8.78 | 10.7 | 0.203 | 0.0941 | 0.3 |
| 111 | 8.83 | 10.7 | 0.201 | 0.0842 | 0.3 |
| 112 | 8.89 | 10.7 | 0.138 | 0.0873 | 0.2 |
| 113 | 8.94 | 10.6 | 0.124 | 0.0868 | 0.1 |
| 114 | 9.04 | 10.6 | 0.080 | 0.1503 | 0.0 |
| 115 | 9.10 | 10.6 | 0.155 | 0.1110 | 0.2 |
| 116 | 9.17 | 10.5 | 0.126 | 0.1062 | 0.1 |
| 117 | 9.22 | 10.5 | 0.145 | 0.0892 | 0.2 |
| 118 | 9.32 | 10.5 | 0.193 | 0.1029 | 0.3 |
| 119 | 9.40 | 10.4 | 0.178 | 0.1039 | 0.2 |
| 120 | 9.47 | 10.4 | 0.071 | 0.1220 | 0.0 |
| 121 | 9.52 | 10.4 | 0.092 | 0.1335 | 0.1 |
| 122 | 9.56 | 10.4 | 0.089 | 0.1317 | 0.0 |
| 123 | 9.61 | 10.4 | 0.082 | 0.1211 | 0.0 |
| 124 | 9.63 | 10.4 | 0.105 | 0.1417 | 0.1 |
| 125 | 9.67 | 10.3 | 0.101 | 0.1352 | 0.1 |
| 126 | 9.71 | 10.3 | 0.079 | 0.1513 | 0.0 |
| 127 | 9.74 | 10.3 | 0.076 | 0.1415 | 0.0 |
| 128 | 9.80 | 10.3 | 0.082 | 0.1324 | 0.0 |
| 129 | 9.86 | 10.3 | 0.145 | 0.1256 | 0.1 |
| 130 | 9.95 | 10.2 | 0.114 | 0.1442 | 0.1 |
| 131 | 9.98 | 10.2 | 0.100 | 0.1477 | 0.0 |
| 132 | 10.03 | 10.2 | 0.103 | 0.1473 | 0.1 |
| 133 | 10.07 | 10.2 | 0.096 | 0.1422 | 0.1 |
| 134 | 10.14 | 10.1 | 0.097 | 0.1107 | 0.1 |
| 135 | 10.20 | 10.1 | 0.136 | 0.0999 | 0.1 |
| 136 | 10.28 | 10.1 | 0.106 | 0.1222 | 0.1 |
| 137 | 10.37 | 10.0 | 0.254 | 0.1051 | 0.4 |
| 138 | 10.47 | 10.0 | 0.131 | 0.1896 | 0.1 |
| 139 | 10.54 | 10.0 | 0.170 | 0.1646 | 0.2 |
| 140 | 10.60 | 9.9 | 0.097 | 0.1703 | 0.0 |
| 141 | 10.63 | 9.9 | 0.095 | 0.2096 | 0.0 |
| 142 | 10.71 | 9.9 | 0.238 | 0.1317 | 0.3 |
| 143 | 10.83 | 9.8 | 0.168 | 0.1903 | 0.1 |
| 144 | 10.97 | 9.8 | 0.320 | 0.1591 | 0.5 |
| 145 | 11.12 | 9.7 | 0.069 | 0.2369 | 0.0 |
| 146 | 11.17 | 9.7 | 0.036 | 0.4165 | 0.0 |
| 147 | 11.23 | 9.7 | 0.178 | 0.1758 | 0.1 |
| 148 | 11.34 | 9.6 | 0.218 | 0.1823 | 0.2 |
| 149 | 11.53 | 9.5 | 0.319 | 0.2726 | 0.3 |
| 150 | 11.63 | 9.5 | 0.143 | 0.2893 | 0.0 |
| 151 | 11.85 | 9.4 | 0.244 | 0.2023 | 0.2 |
| 152 | 11.90 | 9.4 | 0.186 | 0.2835 | 0.1 |
| 153 | 12.36 | 9.2 | 0.036 | 0.5753 | 0.0 |
| 154 | 12.53 | 9.1 | 0.309 | 0.2082 | 0.3 |
| 155 | 12.65 | 9.0 | 0.244 | 0.3176 | 0.3 |
| 156 | 12.97 | 8.9 | 0.519 | 0.2876 | 0.5 |
| 157 | 13.47 | 8.7 | 0.084 | 0.2288 | 0.0 |
| 158 | 13.66 | 8.6 | 0.054 | 0.2890 | 0.0 |
| 159 | 13.92 | 8.4 | 0.068 | 0.2511 | 0.0 |
| 160 | 14.13 | 8.3 | 0.025 | the rule fails | 0.0 |
| 161 | 16.43 | 7.3 | 0.005 | the rule fails | 0.0 |
| 162 | 16.54 | 7.2 | 0.024 | 1.5673 | 0.0 |
| 163 | 16.62 | 7.2 | 0.055 | 0.4124 | 0.0 |
| 164 | 16.66 | 7.2 | 0.036 | 0.7134 | 0.0 |
| 165 | 16.80 | 7.1 | 0.095 | 0.2746 | 0.0 |
| 166 | 16.85 | 7.1 | 0.074 | 0.4253 | 0.0 |
| 167 | 16.96 | 7.0 | 0.071 | 0.4663 | 0.0 |
| 168 | 17.06 | 7.0 | 0.028 | the rule fails | 0.0 |

The heat capacity comes to 1.84 MJ/(m³ K), and the last column to 2.30 W/(m K). The mean mode moves at 0.31 km/s and has a width of 0.18 THz, against a mean spacing between branches of 17.07/168 = 0.10 THz. Weighted by the particle conductivity, the median speed is 2.33 km/s, the median lifetime 22 ps and the median mean free path 53 nm.

#### The conductivity

Conductivities are in W/(m K). x, y and z are the Cartesian axes in which the conventional cell's unit vectors are a = (1.000, 0.005, −0.001), b = (−0.282, 0.959, −0.001), c = (−0.134, −0.365, 0.921).

| T (K) | xx | yy | zz | yz | xz | xy | Mean as particles | Mean between branches | Mean in total | Width ÷ frequency, capped at 100%, mean by heat capacity |
| --- | --- | --- | --- | --- | --- | --- | --- | --- | --- | --- |
| 50 | 18.500 | 22.197 | 45.458 | 13.179 | 10.874 | 11.678 | 28.703 | 0.015 | 28.718 | 0.1% |
| 100 | 5.985 | 7.150 | 14.577 | 4.437 | 3.613 | 3.649 | 9.156 | 0.082 | 9.237 | 0.2% |
| 150 | 3.473 | 4.151 | 8.425 | 2.591 | 2.105 | 2.087 | 5.202 | 0.147 | 5.349 | 0.4% |
| 200 | 2.484 | 2.982 | 6.038 | 1.862 | 1.515 | 1.489 | 3.640 | 0.194 | 3.834 | 0.6% |
| 300 | 1.641 | 1.991 | 4.019 | 1.237 | 1.012 | 0.988 | 2.297 | 0.253 | 2.550 | 1.0% |
| 400 | 1.264 | 1.549 | 3.117 | 0.954 | 0.786 | 0.765 | 1.689 | 0.288 | 1.977 | 1.3% |
| 500 | 1.051 | 1.298 | 2.602 | 0.790 | 0.655 | 0.638 | 1.338 | 0.312 | 1.650 | 1.6% |
| 600 | 0.913 | 1.136 | 2.268 | 0.683 | 0.569 | 0.555 | 1.110 | 0.329 | 1.439 | 1.9% |
| 750 | 0.780 | 0.978 | 1.940 | 0.576 | 0.484 | 0.473 | 0.884 | 0.348 | 1.233 | 2.4% |
| 900 | 0.694 | 0.876 | 1.723 | 0.504 | 0.427 | 0.418 | 0.735 | 0.363 | 1.098 | 2.9% |

At 300 K the principal values are 0.813, 1.71 and 5.13, and the terms between branches give 10% of the mean. From 300 to 600 K the mean goes as T to the power −0.83, where particles with a classical heat capacity would give −1. The value at 50 K hangs on few modes, and is the least sure.

With the heat capacity C, the mean conductivity gives the diffusivity κ/C, which sets how fast a change of temperature spreads, and the effusivity √(κC), which sets how much heat a surface takes up.

| T (K) | κ (W/(m K)) | C (MJ/(m³ K)) | Diffusivity (mm²/s) | Effusivity (W √s/(m² K)) |
| --- | --- | --- | --- | --- |
| 100 | 9.24 | 0.911 | 10.1 | 2900 |
| 300 | 2.55 | 1.84 | 1.39 | 2170 |
| 600 | 1.44 | 2.03 | 0.707 | 1710 |

#### Which phonons carry it

| Frequency (THz) | Particle conductivity at 300 K (mW/(m K)) |
| --- | --- |
| 0.00 to 0.85 | 453.7 |
| 0.85 to 1.71 | 1206.0 |
| 1.71 to 2.56 | 407.4 |
| 2.56 to 3.41 | 114.8 |
| 3.41 to 4.27 | 38.2 |
| 4.27 to 5.12 | 32.5 |
| 5.12 to 5.97 | 15.3 |
| 5.97 to 6.83 | 7.4 |
| 6.83 to 7.68 | 8.4 |
| 7.68 to 8.53 | 6.2 |
| 8.53 to 9.39 | 2.5 |
| 9.39 to 10.24 | 1.0 |
| 10.24 to 11.09 | 1.7 |
| 11.09 to 11.95 | 0.9 |
| 11.95 to 12.80 | 0.6 |
| 12.80 to 13.65 | 0.6 |
| 13.65 to 14.51 | 0.0 |
| 14.51 to 15.36 | 0.0 |
| 15.36 to 16.21 | 0.0 |
| 16.21 to 17.07 | 0.0 |

| Mean free path up to (nm) | Share of the particle conductivity |
| --- | --- |
| 0.48 | 0.5% |
| 0.96 | 1.2% |
| 1.9 | 3.2% |
| 3.9 | 6.2% |
| 7.7 | 9.2% |
| 15 | 16.2% |
| 31 | 33.3% |
| 62 | 56.1% |
| 124 | 81.1% |

Walls a distance L apart add a rate of about v/L to each mode. This is the mean conductivity with them, taking the terms between branches as unchanged, beside that of an isotopically pure crystal.

| T (K) | Large crystal | L = 10 nm | L = 30 nm | L = 100 nm | L = 1,000 nm | No isotopes |
| --- | --- | --- | --- | --- | --- | --- |
| 100 | 9.24 | 0.829 | 1.70 | 3.36 | 7.34 | 9.38 |
| 300 | 2.55 | 0.796 | 1.21 | 1.75 | 2.41 | 2.57 |
| 600 | 1.44 | 0.722 | 0.955 | 1.20 | 1.40 | 1.44 |

#### Convergence

At 300 K, as means over directions in W/(m K):

| Run | Wave vectors | Range of the constants (Å) | As particles | Between branches | Total |
| --- | --- | --- | --- | --- | --- |
| Main | 80 | 6.08 | 2.297 | 0.253 | 2.550 |
| Coarser mesh | 27 | 6.08 | 1.824 | 0.248 | 2.073 |
| Coarser mesh and shorter range | 27 | 4.98 | 2.504 | 0.237 | 2.742 |

The runs' differences give an error bar on the mean at 300 K. Where the finer mesh gives more, what a mesh misses is taken to go as its spacing.

| Source | Arithmetic | Change (W/(m K)) |
| --- | --- | --- |
| Mesh, carried on to an endless one | (2.550 − 2.073)/(∛(80/27) − 1) | 1.093 |
| Range of the constants | 2.742 − 2.073 | 0.669 |

The root of the sum of their squares is 1.281 W/(m K).

A finite mesh misses the longest sound waves, and relaxation times treat collisions that keep the crystal momentum as if they resisted the flow. Both tend to make the value too low, and leaving out four-phonon scattering and defects makes it too high.

### The polymorph's values

| T (K) | Mean over directions (W/(m K)) | Share from coherence between branches | Spread among orderings |
| --- | --- | --- | --- |
| 100 | 12.2 | 1% | 1.4 |
| 200 | 4.92 | 4% | 0.49 |
| 300 | 3.22 | 8% | 0.30 |
| 600 | 1.76 | 19% | 0.14 |
| 900 | 1.30 | 28% | 0.093 |

At 300 K the mean is 3.2 ± 1.3 W/(m K). That bar is the mean's alone, and covers the mesh and the range of the third-order constants, but those constants weren't tested against DFT for ordering F2-1 or ordering F2-7. It doesn't cover the harmonic supercell's size, four-phonon scattering, the shift of frequencies with temperature or defects, which may matter more.

At 300 K ordering F2-1 conducts 2.09, 1.86 and 3.54 W/(m K) along its conventional axes a, b and c. Half of its particle part comes from mean free paths under 57 nm, and grains of 30 nm would bring the average over the orderings down to 1.42 W/(m K).

The error bar is the weighted mean of the orderings' own, which are 1.277 for ordering F2-1 and 1.281 for ordering F2-7. In ordering F2-1 a coarser mesh changes the value at 300 K by −14%, so it isn't converged to better than that. In ordering F2-1 a shorter range for the third-order constants changes the value by 23%, so it isn't converged in that range. This is the lattice's part alone. If it is a metal, as in the DFT that relaxed it, the electrons carry heat too and scatter the phonons, and both are left out. In ordering F2-7 a coarser mesh changes the value at 300 K by −19%, so it isn't converged to better than that. In ordering F2-7 a shorter range for the third-order constants changes the value by 32%, so it isn't converged in that range. The potential has no spins, so magnetic order, its heat capacity and its coupling to the lattice are left out. No separate long-range electric term is added to the phonons, so the splitting of longitudinal from transverse optical modes is missing at Γ and rough near it. The values are for a perfect crystal, and assume that the phase survives at each temperature.



## Inelastic neutron scattering of polymorph F2

The phonons here are calculated in the learned interatomic potential that was used for the structure search.

A neutron that creates a phonon loses that phonon's energy, so the scattering at each momentum transfer Q maps the spectrum. For one mode of angular frequency ω and eigenvector e, the strength is |Σ b·exp(−Q·U·Q/2)·(Q·e)/√m|²·(n + 1)·ħ/(2ω). Σ runs over the primitive cell's N atoms, b is the natural element's coherent scattering length in pymatgen's table, U the atom's mean square displacement, m its mass and n the mode's occupation. The dynamical matrix is taken at Q with the atoms' positions in its phases, so e already holds the phase factor through which the atoms interfere. S(Q, E) is the sum of the strengths in an energy bin, averaged over the directions of Q, and divided by N and by the bin's width. Modes under 0.1 THz are left out.

Polymorph F2 is an ensemble of orderings. This covers ordering F2-1 (P1, 56 atoms) and ordering F2-7 (P1, 56 atoms), which stand for 83% and 17% of its weight at 300 K, each for itself and for any uncalculated orderings that are assigned to it.

### Ordering F2-1

The phonons are the learned potential's, from a supercell of 2240 atoms. In each of 40 shells of Q, 0.25 1/Å thick, 100 vectors were drawn at random. The table gives S(Q, E) in thousandths of fm² per meV and atom, averaged over ranges of Q in 1/Å. Empty rows are skipped. Below the optical modes the scattering comes from few of the vectors, and is the least sure. Warming fills the low modes, but its thermal factor also weakens every one-phonon line, so the warm spectrum can lie under the cold one at high energies.

| Energy (meV) | 20 K, Q 0 to 2 | 20 K, Q 2 to 4 | 20 K, Q 4 to 6 | 20 K, Q 6 to 8 | 20 K, Q 8 to 10 | 300 K, Q 2 to 10 |
| --- | --- | --- | --- | --- | --- | --- |
| 0.0 to 1.8 | 0.1 | 3.2 | 5.5 | 12.9 | 26.9 | 87.5 |
| 1.8 to 3.7 | 0.5 | 6.3 | 20.2 | 31.6 | 48.6 | 141.7 |
| 3.7 to 5.5 | 1.2 | 13.2 | 30.6 | 59.9 | 83.8 | 180.3 |
| 5.5 to 7.4 | 1.2 | 11.5 | 29.4 | 53.1 | 78.1 | 128.3 |
| 7.4 to 9.2 | 1.2 | 11.1 | 25.1 | 49.8 | 74.6 | 98.0 |
| 9.2 to 11.0 | 1.2 | 12.0 | 30.8 | 53.8 | 86.5 | 92.7 |
| 11.0 to 12.9 | 2.3 | 18.2 | 47.1 | 89.6 | 140.8 | 130.3 |
| 12.9 to 14.7 | 2.8 | 20.1 | 53.7 | 101.6 | 147.7 | 128.5 |
| 14.7 to 16.6 | 2.6 | 17.3 | 48.6 | 87.9 | 129.7 | 103.4 |
| 16.6 to 18.4 | 2.8 | 19.5 | 51.8 | 98.2 | 144.5 | 105.1 |
| 18.4 to 20.3 | 3.0 | 18.2 | 50.4 | 90.6 | 134.2 | 89.4 |
| 20.3 to 22.1 | 2.2 | 14.3 | 37.3 | 66.5 | 99.1 | 62.8 |
| 22.1 to 23.9 | 3.8 | 22.5 | 58.1 | 110.5 | 163.3 | 98.4 |
| 23.9 to 25.8 | 2.2 | 13.0 | 32.4 | 59.2 | 89.3 | 51.2 |
| 25.8 to 27.6 | 2.0 | 15.8 | 39.9 | 76.1 | 107.9 | 62.7 |
| 27.6 to 29.5 | 2.0 | 13.5 | 37.3 | 66.5 | 96.9 | 53.1 |
| 29.5 to 31.3 | 2.0 | 14.0 | 34.8 | 62.8 | 96.6 | 50.3 |
| 31.3 to 33.1 | 1.0 | 7.0 | 17.6 | 33.5 | 49.9 | 25.9 |
| 33.1 to 35.0 | 1.1 | 7.7 | 19.6 | 35.8 | 55.0 | 27.4 |
| 35.0 to 36.8 | 0.8 | 5.3 | 13.1 | 25.7 | 37.5 | 18.5 |
| 36.8 to 38.7 | 0.6 | 4.8 | 11.8 | 22.1 | 33.9 | 16.1 |
| 38.7 to 40.5 | 0.7 | 6.4 | 14.8 | 28.1 | 44.1 | 20.4 |
| 40.5 to 42.3 | 0.7 | 6.0 | 14.9 | 25.4 | 42.9 | 19.3 |
| 42.3 to 44.2 | 0.5 | 2.7 | 7.2 | 13.4 | 21.0 | 9.8 |
| 44.2 to 46.0 | 0.3 | 2.7 | 6.8 | 11.3 | 18.1 | 8.6 |
| 46.0 to 47.9 | 0.2 | 1.8 | 4.4 | 7.7 | 12.3 | 5.7 |
| 47.9 to 49.7 | 0.1 | 1.2 | 2.8 | 4.8 | 7.6 | 3.4 |
| 49.7 to 51.5 | 0.0 | 0.0 | 0.1 | 0.2 | 0.3 | 0.1 |
| 51.5 to 53.4 | 0.3 | 1.5 | 4.7 | 7.3 | 11.6 | 5.0 |
| 53.4 to 55.2 | 0.1 | 0.7 | 1.6 | 3.1 | 4.5 | 1.9 |
| 55.2 to 57.1 | 0.2 | 0.7 | 2.3 | 3.8 | 5.5 | 2.4 |
| 57.1 to 58.9 | 0.2 | 1.1 | 3.5 | 5.8 | 8.4 | 3.6 |
| 68.1 to 70.0 | 0.3 | 1.2 | 3.9 | 5.4 | 10.1 | 3.6 |
| 70.0 to 71.8 | 0.1 | 0.4 | 1.3 | 1.8 | 3.5 | 1.2 |

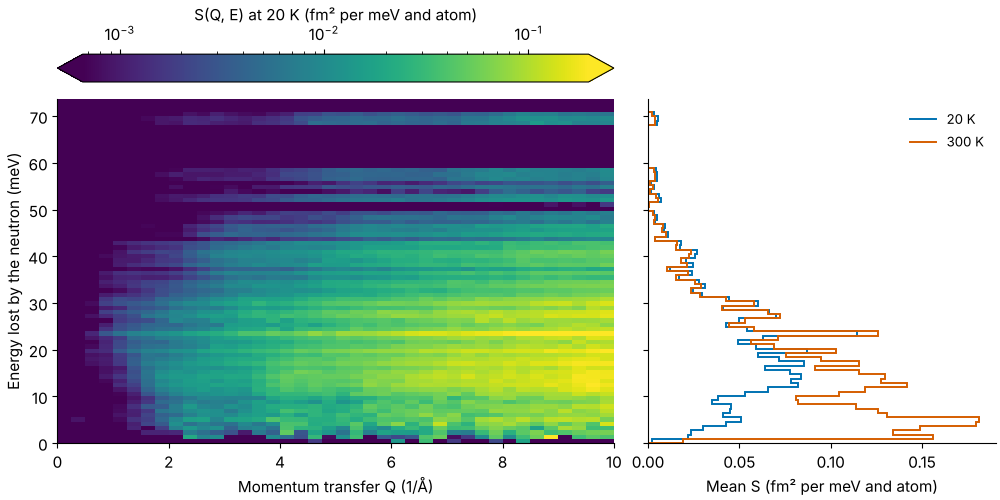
The coherent one-phonon scattering by a powder of ordering F2-1 at 20 K (left, on a logarithmic scale), and its mean over Q from 2 to 10 1/Å at two temperatures (right). The speckle comes from sampling 100 vectors in each shell of Q.

These are the peaks of the mean spectrum at 20 K. A peak is a bin, 0.92 meV wide, that stands over three combined standard errors above the dip between it and any higher one. The search starts after the first bin that lies wholly above 0.1 THz, and at most the ten highest are listed.

| Energy (meV) | THz | S (fm² per meV and atom) | Standard error of S over ten batches of directions |
| --- | --- | --- | --- |
| 5.1 | 1.22 | 0.0508 | ±0.0026 |
| 14.3 | 3.45 | 0.0835 | ±0.0017 |
| 17.0 | 4.12 | 0.0851 | ±0.0005 |
| 19.8 | 4.79 | 0.0868 | ±0.0017 |
| 23.5 | 5.68 | 0.1144 | ±0.0017 |
| 27.2 | 6.57 | 0.0700 | ±0.0014 |
| 29.9 | 7.23 | 0.0601 | ±0.0008 |
| 33.6 | 8.12 | 0.0314 | ±0.0004 |
| 38.2 | 9.24 | 0.0244 | ±0.0004 |
| 41.0 | 9.90 | 0.0269 | ±0.0006 |

### Ordering F2-7

The phonons are the learned potential's, from a supercell of 2184 atoms. In each of 40 shells of Q, 0.25 1/Å thick, 100 vectors were drawn at random. The table gives S(Q, E) in thousandths of fm² per meV and atom, averaged over ranges of Q in 1/Å. Empty rows are skipped. Below the optical modes the scattering comes from few of the vectors, and is the least sure. Warming fills the low modes, but its thermal factor also weakens every one-phonon line, so the warm spectrum can lie under the cold one at high energies.

| Energy (meV) | 20 K, Q 0 to 2 | 20 K, Q 2 to 4 | 20 K, Q 4 to 6 | 20 K, Q 6 to 8 | 20 K, Q 8 to 10 | 300 K, Q 2 to 10 |
| --- | --- | --- | --- | --- | --- | --- |
| 0.0 to 1.8 | 0.1 | 2.7 | 6.1 | 10.9 | 28.5 | 86.9 |
| 1.8 to 3.7 | 0.5 | 6.8 | 20.0 | 30.7 | 54.1 | 147.9 |
| 3.7 to 5.5 | 1.1 | 12.9 | 29.9 | 59.6 | 81.4 | 177.3 |
| 5.5 to 7.3 | 1.2 | 12.0 | 29.5 | 52.1 | 79.6 | 129.2 |
| 7.3 to 9.2 | 1.2 | 11.4 | 26.7 | 53.0 | 78.1 | 103.1 |
| 9.2 to 11.0 | 1.2 | 13.2 | 32.8 | 58.6 | 95.8 | 102.9 |
| 11.0 to 12.8 | 2.0 | 16.0 | 42.9 | 80.9 | 124.6 | 116.8 |
| 12.8 to 14.7 | 3.0 | 21.7 | 57.6 | 107.4 | 156.9 | 137.1 |
| 14.7 to 16.5 | 2.6 | 17.6 | 47.8 | 88.8 | 129.6 | 103.1 |
| 16.5 to 18.4 | 2.5 | 17.3 | 48.0 | 89.8 | 132.3 | 96.1 |
| 18.4 to 20.2 | 3.3 | 20.3 | 55.7 | 101.8 | 147.9 | 99.5 |
| 20.2 to 22.0 | 2.2 | 13.6 | 35.5 | 63.0 | 97.0 | 60.3 |
| 22.0 to 23.9 | 3.8 | 23.2 | 59.1 | 110.2 | 163.2 | 98.9 |
| 23.9 to 25.7 | 1.9 | 11.9 | 29.9 | 56.7 | 85.0 | 48.7 |
| 25.7 to 27.5 | 2.2 | 16.8 | 42.3 | 79.5 | 113.3 | 65.6 |
| 27.5 to 29.4 | 2.0 | 13.7 | 37.8 | 66.7 | 98.2 | 53.8 |
| 29.4 to 31.2 | 1.9 | 13.0 | 33.0 | 60.1 | 90.8 | 47.6 |
| 31.2 to 33.0 | 1.1 | 8.1 | 20.0 | 37.7 | 56.7 | 29.2 |
| 33.0 to 34.9 | 1.2 | 7.7 | 19.5 | 36.2 | 55.2 | 27.6 |
| 34.9 to 36.7 | 0.8 | 5.3 | 13.5 | 25.6 | 38.7 | 18.9 |
| 36.7 to 38.5 | 0.7 | 5.4 | 12.9 | 24.4 | 36.9 | 17.6 |
| 38.5 to 40.4 | 0.9 | 7.5 | 17.8 | 32.7 | 52.7 | 24.2 |
| 40.4 to 42.2 | 0.7 | 5.1 | 12.8 | 22.3 | 36.6 | 16.7 |
| 42.2 to 44.0 | 0.4 | 3.1 | 8.0 | 14.6 | 22.0 | 10.6 |
| 44.0 to 45.9 | 0.2 | 1.4 | 3.4 | 5.7 | 9.4 | 4.4 |
| 45.9 to 47.7 | 0.3 | 1.9 | 5.0 | 8.4 | 14.1 | 6.4 |
| 47.7 to 49.5 | 0.2 | 1.4 | 3.4 | 5.9 | 9.2 | 4.2 |
| 49.5 to 51.4 | 0.1 | 0.5 | 1.7 | 2.8 | 4.5 | 1.9 |
| 51.4 to 53.2 | 0.2 | 0.9 | 2.7 | 4.3 | 7.0 | 2.9 |
| 53.2 to 55.1 | 0.0 | 0.4 | 0.8 | 1.3 | 2.3 | 0.9 |
| 55.1 to 56.9 | 0.2 | 1.1 | 3.4 | 6.1 | 7.9 | 3.5 |
| 56.9 to 58.7 | 0.2 | 1.1 | 3.5 | 5.7 | 8.9 | 3.7 |
| 67.9 to 69.7 | 0.3 | 1.1 | 3.8 | 5.2 | 9.7 | 3.5 |
| 69.7 to 71.6 | 0.1 | 0.5 | 1.4 | 2.0 | 4.0 | 1.4 |

These are the peaks of the mean spectrum at 20 K. A peak is a bin, 0.92 meV wide, that stands over three combined standard errors above the dip between it and any higher one. The search starts after the first bin that lies wholly above 0.1 THz, and at most the ten highest are listed.

| Energy (meV) | THz | S (fm² per meV and atom) | Standard error of S over ten batches of directions |
| --- | --- | --- | --- |
| 5.0 | 1.22 | 0.0504 | ±0.0021 |
| 13.3 | 3.22 | 0.0881 | ±0.0011 |
| 19.7 | 4.77 | 0.0955 | ±0.0017 |
| 23.4 | 5.66 | 0.1103 | ±0.0014 |
| 26.1 | 6.32 | 0.0660 | ±0.0015 |
| 28.0 | 6.77 | 0.0701 | ±0.0014 |
| 29.8 | 7.21 | 0.0577 | ±0.0006 |
| 34.4 | 8.32 | 0.0297 | ±0.0003 |
| 37.2 | 8.99 | 0.0224 | ±0.0003 |
| 39.9 | 9.65 | 0.0316 | ±0.0005 |

### Limits

The bars cover the sampling alone. Incoherent scattering, absorption, scattering by several phonons and the modes' widths are left out, as is which Q and E an instrument can reach. No separate long-range electric term is added to the phonons, so the splitting of longitudinal from transverse optical modes is missing at Γ and rough near it. The potential has no spins, and magnetic scattering is left out.

## Powder patterns and thermal motion of polymorph F2

DFT here is VASP in r²SCAN+rVV10.

The phonons here are calculated in the learned interatomic potential that was used for the structure search.

A powder pattern is how a laboratory would recognise the phase. The lines' places follow from the cell by Bragg's law, λ = 2d sin θ, and their strengths from the structure factor F = Σ f·exp(−2π² g·U·g)·exp(2πi g·r), summed over the atoms. Here g is the reciprocal vector of length 1/d, r an atom's place, U its tensor of mean square displacements, and f its scattering strength. For X-rays f starts at the atomic number and falls with sin θ/λ, and for neutrons it's a fixed length, which doesn't grow with the atomic number. Both come from standard tables for neutral, natural atoms. The wavelength is set to λ = 1.5406 Å (copper Kα₁) throughout.

Polymorph F2 is an ensemble of orderings. Patterns were simulated for ordering F2-1 (P1, 56 atoms) and ordering F2-7 (P1, 56 atoms), which stand for 83% and 17% of its weight at 300 K, each for itself and for any uncalculated orderings that are assigned to it. The drawn pattern is their sum with those weights. Each is a periodic ordering, so disorder within a crystal isn't included.

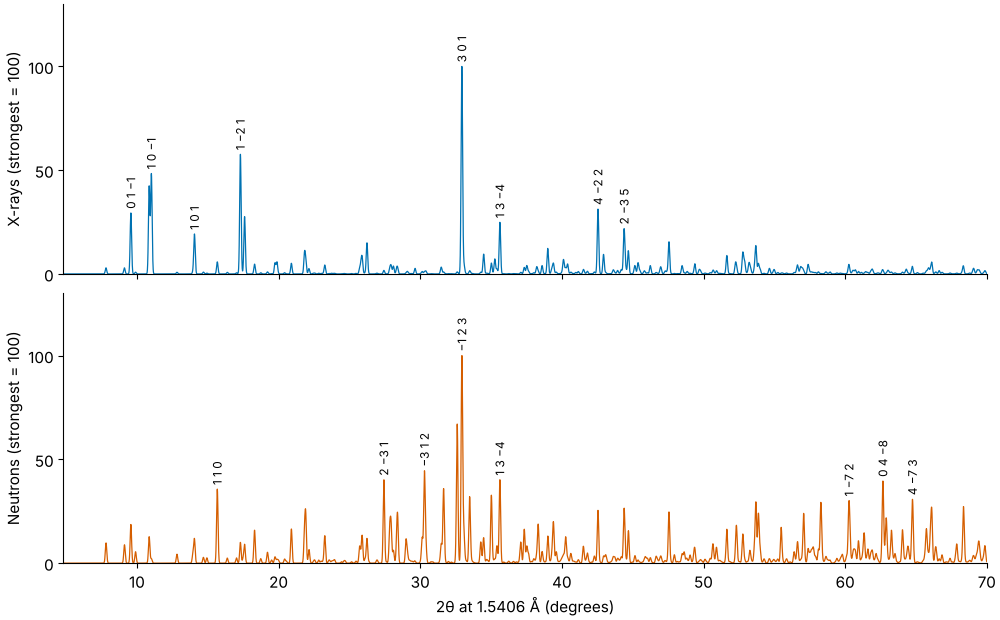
The calculated powder pattern of ordering F2-1 and ordering F2-7, added by their weights as separate crystallites, for X-rays (top) and neutrons (bottom). Lines are given a full width of 0.12°, and some strong peaks are labelled, in the conventional cell of ordering F2-1, by the reflection that adds the most at their top.

### Ordering F2-1

DFT's static cell, in P1, has a = 9.568, b = 10.824 and c = 12.211 Å, with α = 108.2°, β = 97.6° and γ = 106.7°. The thermal strain comes from the learned potential's phonons in twelve strained cells. To first order it is the elastic compliance times Σ E·γ/V, where E is a mode's energy with its zero-point part, γ its Grüneisen tensor and V the volume. At 300 K that gives 0.48%, 0.57% and 0.45% along a, b and c. The cell then has a = 9.613, b = 10.886 and c = 12.266 Å, with α = 108.2°, β = 97.6° and γ = 106.8°, which is 1.4% larger in volume. The fractional coordinates are left as DFT's.

#### Thermal motion

An atom of mass m has U = Σ E·e·e*/(m·ω²), averaged over the mesh's wave vectors and summed over the branches, where E is a mode's energy with its zero-point part and e the atom's part of its eigenvector. These come from the learned potential's harmonic phonons, on a mesh of 8×6×6. A finite mesh misses a little of the longest waves' motion. At 300 K the distinct sites have the following, in Å², with B = 8π²U for the mean.

| Element and Wyckoff letter | x | y | z | Least U | Middle | Greatest | Mean U | B |
| --- | --- | --- | --- | --- | --- | --- | --- | --- |
| P a | 0.9689 | 0.5976 | 0.7241 | 0.0071 | 0.0078 | 0.0139 | 0.0096 | 0.76 |
| P a | 0.4666 | 0.0950 | 0.2218 | 0.0071 | 0.0077 | 0.0139 | 0.0096 | 0.76 |
| S a | 0.9738 | 0.0293 | 0.7528 | 0.0082 | 0.0093 | 0.0150 | 0.0109 | 0.86 |
| S a | 0.4029 | 0.3580 | 0.6245 | 0.0082 | 0.0095 | 0.0154 | 0.0110 | 0.87 |
| S a | 0.7017 | 0.1877 | 0.8154 | 0.0063 | 0.0065 | 0.0082 | 0.0070 | 0.55 |
| S a | 0.6739 | 0.2043 | 0.5665 | 0.0063 | 0.0070 | 0.0080 | 0.0071 | 0.56 |
| S a | 0.9930 | 0.1717 | 0.6738 | 0.0080 | 0.0092 | 0.0138 | 0.0103 | 0.82 |
| S a | 0.3831 | 0.2163 | 0.7052 | 0.0086 | 0.0095 | 0.0131 | 0.0104 | 0.82 |
| S a | 0.6355 | 0.8593 | 0.7581 | 0.0083 | 0.0084 | 0.0103 | 0.0090 | 0.71 |
| S a | 0.9987 | 0.7797 | 0.8730 | 0.0073 | 0.0085 | 0.0128 | 0.0095 | 0.75 |
| S a | 0.7246 | 0.7808 | 0.5035 | 0.0082 | 0.0092 | 0.0149 | 0.0108 | 0.85 |
| S a | 0.6554 | 0.6087 | 0.8753 | 0.0081 | 0.0086 | 0.0147 | 0.0104 | 0.82 |
| S a | 0.4474 | 0.9326 | 0.5603 | 0.0063 | 0.0064 | 0.0082 | 0.0070 | 0.55 |
| S a | 0.9160 | 0.4541 | 0.8182 | 0.0067 | 0.0077 | 0.0086 | 0.0077 | 0.61 |
| S a | 0.7406 | 0.9223 | 0.4237 | 0.0078 | 0.0092 | 0.0134 | 0.0101 | 0.80 |
| S a | 0.6320 | 0.4696 | 0.9572 | 0.0083 | 0.0086 | 0.0131 | 0.0100 | 0.79 |
| S a | 0.3457 | 0.9955 | 0.8336 | 0.0091 | 0.0093 | 0.0103 | 0.0096 | 0.76 |
| S a | 0.7461 | 0.5285 | 0.6208 | 0.0074 | 0.0093 | 0.0128 | 0.0098 | 0.78 |
| S a | 0.4751 | 0.5283 | 0.2548 | 0.0080 | 0.0095 | 0.0149 | 0.0108 | 0.86 |
| S a | 0.8857 | 0.8598 | 0.1327 | 0.0075 | 0.0084 | 0.0178 | 0.0112 | 0.89 |
| S a | 0.2002 | 0.6827 | 0.3120 | 0.0061 | 0.0064 | 0.0080 | 0.0068 | 0.54 |
| S a | 0.1847 | 0.6992 | 0.0621 | 0.0061 | 0.0067 | 0.0076 | 0.0068 | 0.54 |
| S a | 0.4932 | 0.6701 | 0.1749 | 0.0078 | 0.0091 | 0.0135 | 0.0101 | 0.80 |
| S a | 0.8697 | 0.7185 | 0.2111 | 0.0078 | 0.0083 | 0.0151 | 0.0104 | 0.82 |
| S a | 0.1335 | 0.3577 | 0.2586 | 0.0082 | 0.0083 | 0.0102 | 0.0089 | 0.70 |
| S a | 0.4932 | 0.2751 | 0.3679 | 0.0075 | 0.0092 | 0.0128 | 0.0098 | 0.77 |
| S a | 0.2232 | 0.2754 | 0.0027 | 0.0082 | 0.0095 | 0.0151 | 0.0109 | 0.86 |
| S a | 0.1530 | 0.1060 | 0.3731 | 0.0081 | 0.0086 | 0.0145 | 0.0104 | 0.82 |
| S a | 0.9505 | 0.4340 | 0.0632 | 0.0061 | 0.0063 | 0.0080 | 0.0068 | 0.54 |
| S a | 0.4178 | 0.9558 | 0.3200 | 0.0066 | 0.0077 | 0.0086 | 0.0076 | 0.60 |
| S a | 0.2428 | 0.4162 | 0.9218 | 0.0080 | 0.0092 | 0.0139 | 0.0103 | 0.82 |
| S a | 0.1293 | 0.9661 | 0.4542 | 0.0083 | 0.0086 | 0.0131 | 0.0100 | 0.79 |
| S a | 0.8450 | 0.4951 | 0.3356 | 0.0092 | 0.0093 | 0.0104 | 0.0096 | 0.76 |
| S a | 0.2415 | 0.0219 | 0.1157 | 0.0072 | 0.0085 | 0.0128 | 0.0095 | 0.75 |
| Cl a | 0.8765 | 0.1067 | 0.0140 | 0.0082 | 0.0103 | 0.0114 | 0.0099 | 0.78 |
| Cl a | 0.8001 | 0.1480 | 0.2915 | 0.0089 | 0.0104 | 0.0143 | 0.0112 | 0.88 |
| Cl a | 0.6138 | 0.2425 | 0.0776 | 0.0085 | 0.0111 | 0.0131 | 0.0109 | 0.86 |
| Cl a | 0.0409 | 0.3872 | 0.5310 | 0.0089 | 0.0105 | 0.0146 | 0.0113 | 0.90 |
| Cl a | 0.3768 | 0.6064 | 0.5127 | 0.0082 | 0.0100 | 0.0114 | 0.0099 | 0.78 |
| Cl a | 0.3050 | 0.6471 | 0.7885 | 0.0091 | 0.0104 | 0.0143 | 0.0113 | 0.89 |
| Cl a | 0.1137 | 0.7414 | 0.5765 | 0.0085 | 0.0111 | 0.0131 | 0.0109 | 0.86 |
| Cl a | 0.5439 | 0.8876 | 0.0287 | 0.0089 | 0.0102 | 0.0141 | 0.0111 | 0.88 |
| Ti a | 0.9785 | 0.2590 | 0.8844 | 0.0075 | 0.0075 | 0.0089 | 0.0080 | 0.63 |
| Ti a | 0.5952 | 0.0276 | 0.9145 | 0.0066 | 0.0079 | 0.0114 | 0.0087 | 0.68 |
| Ti a | 0.6429 | 0.3773 | 0.7449 | 0.0060 | 0.0076 | 0.0079 | 0.0072 | 0.57 |
| Ti a | 0.3745 | 0.8061 | 0.6933 | 0.0066 | 0.0079 | 0.0115 | 0.0087 | 0.68 |
| Ti a | 0.4802 | 0.7609 | 0.3863 | 0.0075 | 0.0076 | 0.0088 | 0.0080 | 0.63 |
| Ti a | 0.3931 | 0.1273 | 0.4951 | 0.0060 | 0.0075 | 0.0079 | 0.0072 | 0.57 |
| Ti a | 0.0938 | 0.5258 | 0.4163 | 0.0066 | 0.0077 | 0.0114 | 0.0086 | 0.68 |
| Ti a | 0.8722 | 0.3050 | 0.1953 | 0.0066 | 0.0077 | 0.0114 | 0.0086 | 0.68 |
| V a | 0.7727 | 0.3433 | 0.4475 | 0.0071 | 0.0071 | 0.0109 | 0.0084 | 0.66 |
| V a | 0.2778 | 0.8423 | 0.9442 | 0.0070 | 0.0071 | 0.0108 | 0.0083 | 0.66 |
| Nb a | 0.9060 | 0.6370 | 0.0055 | 0.0052 | 0.0065 | 0.0067 | 0.0061 | 0.48 |
| Nb a | 0.1342 | 0.8646 | 0.2334 | 0.0052 | 0.0065 | 0.0066 | 0.0061 | 0.48 |
| Ta a | 0.7252 | 0.0141 | 0.6372 | 0.0057 | 0.0065 | 0.0069 | 0.0064 | 0.50 |
| Ta a | 0.2275 | 0.5084 | 0.1346 | 0.0057 | 0.0065 | 0.0068 | 0.0063 | 0.50 |

| T (K) | Mean U of P | Mean U of S | Mean U of Cl | Mean U of Ti | Mean U of V | Mean U of Nb | Mean U of Ta |
| --- | --- | --- | --- | --- | --- | --- | --- |
| 0 | 0.0025 | 0.0026 | 0.0029 | 0.0020 | 0.0020 | 0.0012 | 0.0010 |
| 100 | 0.0041 | 0.0040 | 0.0045 | 0.0033 | 0.0034 | 0.0024 | 0.0023 |
| 200 | 0.0067 | 0.0066 | 0.0075 | 0.0056 | 0.0058 | 0.0042 | 0.0043 |
| 300 | 0.0096 | 0.0094 | 0.0108 | 0.0081 | 0.0083 | 0.0061 | 0.0063 |
| 400 | 0.0125 | 0.0123 | 0.0142 | 0.0106 | 0.0110 | 0.0081 | 0.0084 |
| 600 | 0.0185 | 0.0182 | 0.0211 | 0.0158 | 0.0163 | 0.0120 | 0.0126 |
| 900 | 0.0276 | 0.0271 | 0.0314 | 0.0235 | 0.0243 | 0.0180 | 0.0188 |

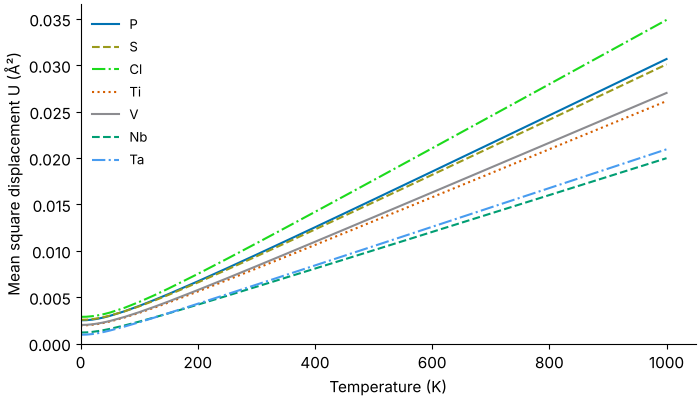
The harmonic mean square displacement along one direction in ordering F2-1, averaged over directions and over each element's atoms. What remains at 0 K is zero-point motion.

#### The strongest X-ray line, worked through

For 1 −2 1, d = 5.1196 Å, so 2θ = 17.31° and sin θ/λ = 0.0977 per Å. Each element's sum is over its atoms in the calculated cell of 56, and holds their phases and thermal factors.

| Element | f (electrons) | Sum, real part | Imaginary part |
| --- | --- | --- | --- |
| P | 13.21 | −1.980 | 0.024 |
| S | 14.25 | −4.701 | 3.954 |
| Cl | 15.30 | 0.814 | −3.660 |
| Ti | 19.49 | −6.265 | 1.237 |
| V | 20.56 | −1.936 | −0.439 |
| Nb | 37.76 | −1.288 | −1.517 |
| Ta | 68.96 | −1.063 | 1.681 |

Adding f times each sum gives |F| = 372.1 electrons. The line's strength is |F|² times the number of equivalent reflections, 2, times the Lorentz and polarisation factor (1 + cos²2θ)/(sin²θ·cos θ) = 85.4. Neutrons have the same form without the factor 1 + cos²2θ.

#### Lines

From 2θ = 3.1° to 70°, 515 distinct reflections reach 1% of the strongest for X-rays or for neutrons. These are the 150 strongest. Reflections that overlap are listed apart.

| h k l | d (Å) | 2θ (°) | Equivalents | X-ray F (electrons) | X-ray strength (strongest = 100) | Neutron F (fm) | Neutron strength (strongest = 100) |
| --- | --- | --- | --- | --- | --- | --- | --- |
| 0 0 1 | 11.2956 | 7.82 | 2 | 29.4 | 3.1 | 15.5 | 23.3 |
| 0 1 0 | 9.6827 | 9.13 | 2 | 27.4 | 2.0 | 15.2 | 16.6 |
| 0 1 −1 | 9.2296 | 9.57 | 2 | 146.4 | 51.5 | 21.5 | 30.0 |
| 1 0 0 | 8.9233 | 9.90 | 2 | 25.8 | 1.5 | 14.8 | 13.3 |
| 1 −1 0 | 8.1363 | 10.87 | 2 | 199.7 | 74.3 | 23.4 | 27.6 |
| 1 0 −1 | 8.0228 | 11.02 | 2 | 214.2 | 83.0 | 8.8 | 3.8 |
| 1 −1 1 | 6.8943 | 12.83 | 2 | 28.0 | 1.0 | 15.0 | 8.1 |
| 1 0 1 | 6.2923 | 14.06 | 2 | 128.3 | 18.2 | 18.6 | 10.4 |
| 0 1 1 | 6.2909 | 14.07 | 2 | 128.1 | 18.1 | 18.6 | 10.5 |
| 1 1 0 | 5.6483 | 15.68 | 2 | 78.9 | 5.5 | 40.0 | 39.0 |
| 0 0 2 | 5.6478 | 15.68 | 2 | 78.8 | 5.5 | 40.0 | 39.0 |
| 1 −2 1 | 5.1196 | 17.31 | 2 | 372.1 | 100.0 | 28.6 | 16.5 |
| 1 1 −2 | 5.0351 | 17.60 | 2 | 262.2 | 48.0 | 31.1 | 18.9 |
| 1 −1 2 | 4.8423 | 18.31 | 2 | 83.0 | 4.4 | 30.5 | 16.7 |
| 0 2 0 | 4.8413 | 18.31 | 2 | 82.9 | 4.4 | 30.4 | 16.7 |
| 0 2 −2 | 4.6148 | 19.22 | 2 | 56.8 | 1.9 | 27.7 | 12.6 |
| −2 1 1 | 4.4926 | 19.75 | 2 | 127.8 | 9.0 | 20.3 | 6.4 |
| 2 −1 1 | 4.2464 | 20.90 | 2 | 95.8 | 4.5 | 34.8 | 16.9 |
| −1 2 1 | 4.2451 | 20.91 | 2 | 95.5 | 4.5 | 34.8 | 16.8 |
| 2 −2 0 | 4.0681 | 21.83 | 2 | 191.4 | 16.4 | 46.7 | 27.8 |
| 1 2 −1 | 4.0519 | 21.92 | 2 | 113.0 | 5.7 | 43.4 | 23.9 |
| 0 1 −3 | 4.0519 | 21.92 | 2 | 113.0 | 5.7 | 43.4 | 23.9 |
| 2 0 −2 | 4.0114 | 22.14 | 2 | 110.3 | 5.3 | 31.9 | 12.7 |
| 2 1 −1 | 3.8210 | 23.26 | 2 | 101.6 | 4.0 | 35.8 | 14.5 |
| 1 0 −3 | 3.8204 | 23.26 | 2 | 101.5 | 4.0 | 35.8 | 14.5 |
| 1 −2 3 | 3.4603 | 25.72 | 2 | 88.0 | 2.5 | 30.7 | 8.8 |
| 0 3 −1 | 3.4598 | 25.73 | 2 | 87.9 | 2.4 | 30.7 | 8.8 |
| 1 −3 2 | 3.4365 | 25.91 | 2 | 196.4 | 12.1 | 53.2 | 26.0 |
| 1 2 −3 | 3.3936 | 26.24 | 2 | 290.8 | 25.7 | 48.0 | 20.6 |
| 2 −3 1 | 3.2482 | 27.44 | 2 | 102.1 | 2.9 | 100.0 | 82.4 |
| 1 0 3 | 3.1997 | 27.86 | 2 | 92.2 | 2.3 | 44.5 | 15.8 |
| 1 2 1 | 3.1995 | 27.86 | 2 | 92.1 | 2.3 | 44.5 | 15.8 |
| 2 1 −3 | 3.1908 | 27.94 | 2 | 156.4 | 6.5 | 67.0 | 35.7 |
| 2 0 2 | 3.1462 | 28.34 | 2 | 89.8 | 2.1 | 33.5 | 8.7 |
| 0 2 2 | 3.1454 | 28.35 | 2 | 90.0 | 2.1 | 33.4 | 8.6 |
| 2 1 1 | 3.1394 | 28.41 | 2 | 91.1 | 2.1 | 52.9 | 21.6 |
| 0 1 3 | 3.1389 | 28.41 | 2 | 91.2 | 2.1 | 52.9 | 21.5 |
| 0 3 −3 | 3.0765 | 29.00 | 2 | 56.5 | 0.8 | 54.0 | 21.7 |
| −3 2 1 | 2.9648 | 30.12 | 2 | 34.4 | 0.3 | 32.0 | 7.1 |
| 0 2 −4 | 2.9624 | 30.14 | 2 | 65.7 | 1.0 | 36.5 | 9.2 |
| 1 3 −2 | 2.9623 | 30.14 | 2 | 65.6 | 1.0 | 36.5 | 9.2 |
| −3 1 2 | 2.9481 | 30.29 | 2 | 81.1 | 1.5 | 115.6 | 91.3 |
| 2 −1 3 | 2.8390 | 31.49 | 2 | 120.6 | 3.0 | 40.5 | 10.4 |
| 0 3 1 | 2.8384 | 31.49 | 2 | 120.2 | 3.0 | 40.6 | 10.5 |
| 2 2 0 | 2.8242 | 31.66 | 2 | 62.0 | 0.8 | 75.4 | 35.7 |
| 0 0 4 | 2.8239 | 31.66 | 2 | 61.7 | 0.8 | 75.3 | 35.7 |
| 1 −1 4 | 2.7432 | 32.62 | 2 | 68.5 | 0.9 | 110.1 | 72.1 |
| 1 3 0 | 2.7430 | 32.62 | 2 | 68.6 | 0.9 | 110.1 | 72.0 |
| 3 0 1 | 2.7171 | 32.94 | 2 | 684.2 | 87.6 | 130.9 | 100.0 |
| −1 2 3 | 2.7163 | 32.95 | 2 | 683.4 | 87.3 | 130.8 | 99.8 |
| 3 −3 0 | 2.7121 | 33.00 | 2 | 66.8 | 0.8 | 50.8 | 15.0 |
| 3 1 −2 | 2.7045 | 33.10 | 2 | 125.4 | 2.9 | 38.7 | 8.7 |
| 2 0 −4 | 2.7041 | 33.10 | 2 | 125.1 | 2.9 | 38.7 | 8.7 |
| 3 0 −3 | 2.6743 | 33.48 | 2 | 111.2 | 2.2 | 107.8 | 65.8 |
| 3 −1 2 | 2.6142 | 34.27 | 2 | 56.8 | 0.6 | 39.5 | 8.5 |
| −1 3 2 | 2.6134 | 34.28 | 2 | 57.5 | 0.6 | 39.6 | 8.5 |
| 3 1 0 | 2.5989 | 34.48 | 2 | 204.2 | 7.1 | 39.6 | 8.4 |
| −1 1 4 | 2.5983 | 34.49 | 2 | 204.5 | 7.1 | 39.7 | 8.5 |
| 2 −4 2 | 2.5598 | 35.03 | 2 | 236.5 | 9.2 | 113.1 | 66.6 |
| 1 −4 3 | 2.5426 | 35.27 | 2 | 278.2 | 12.5 | 22.3 | 2.5 |
| 3 −3 2 | 2.5329 | 35.41 | 2 | 115.1 | 2.1 | 41.2 | 8.7 |
| 2 −4 0 | 2.5323 | 35.42 | 2 | 114.4 | 2.1 | 41.1 | 8.6 |
| 1 3 −4 | 2.5182 | 35.62 | 2 | 505.7 | 40.3 | 125.0 | 79.0 |
| 2 −2 4 | 2.4212 | 37.10 | 2 | 70.5 | 0.7 | 45.2 | 9.6 |
| 0 4 0 | 2.4207 | 37.11 | 2 | 70.0 | 0.7 | 45.2 | 9.6 |
| 2 3 −1 | 2.4058 | 37.35 | 2 | 140.3 | 2.8 | 61.5 | 17.5 |
| 0 1 −5 | 2.4058 | 37.35 | 2 | 139.9 | 2.8 | 61.6 | 17.6 |
| −4 1 1 | 2.3953 | 37.52 | 2 | 163.7 | 3.8 | 42.8 | 8.4 |
| −3 2 3 | 2.3948 | 37.53 | 2 | 164.2 | 3.8 | 43.0 | 8.5 |
| 3 −4 1 | 2.3465 | 38.33 | 2 | 118.5 | 1.9 | 88.7 | 34.8 |
| 0 4 −4 | 2.3074 | 39.00 | 2 | 399.7 | 20.6 | 64.1 | 17.6 |
| 3 1 −4 | 2.3059 | 39.03 | 2 | 82.1 | 0.9 | 51.5 | 11.4 |
| 1 −2 5 | 2.2847 | 39.41 | 2 | 189.2 | 4.5 | 69.7 | 20.4 |
| 1 4 −1 | 2.2845 | 39.41 | 2 | 188.4 | 4.5 | 69.6 | 20.4 |
| −4 2 2 | 2.2463 | 40.11 | 2 | 323.8 | 12.7 | 43.3 | 7.6 |
| 4 −1 1 | 2.2381 | 40.26 | 2 | 142.6 | 2.4 | 54.7 | 12.1 |
| −2 3 3 | 2.2373 | 40.28 | 2 | 141.4 | 2.4 | 54.5 | 12.0 |
| −4 1 3 | 2.1737 | 41.51 | 2 | 159.0 | 2.8 | 65.6 | 16.5 |
| 4 −2 2 | 2.1232 | 42.54 | 2 | 485.2 | 25.0 | 83.1 | 25.3 |
| −2 4 2 | 2.1225 | 42.56 | 2 | 484.6 | 25.0 | 83.0 | 25.3 |
| 4 1 −1 | 2.1048 | 42.93 | 2 | 280.7 | 8.2 | 29.0 | 3.0 |
| −2 1 5 | 2.1043 | 42.94 | 2 | 280.0 | 8.2 | 28.9 | 3.0 |
| 2 −3 5 | 2.0388 | 44.40 | 2 | 446.9 | 19.3 | 87.5 | 26.1 |
| 0 5 −1 | 2.0384 | 44.41 | 2 | 447.0 | 19.3 | 87.5 | 26.1 |
| 2 4 −2 | 2.0259 | 44.69 | 2 | 310.3 | 9.2 | 39.6 | 5.3 |
| 0 2 −6 | 2.0259 | 44.69 | 2 | 310.2 | 9.2 | 39.5 | 5.2 |
| 3 3 −2 | 2.0257 | 44.70 | 2 | 81.5 | 0.6 | 54.7 | 10.1 |
| 1 1 −6 | 2.0255 | 44.70 | 2 | 82.0 | 0.6 | 54.7 | 10.1 |
| 4 0 −4 | 2.0057 | 45.17 | 2 | 219.5 | 4.5 | 46.0 | 7.0 |
| 3 −5 2 | 1.9970 | 45.38 | 2 | 318.0 | 9.3 | 32.1 | 3.4 |
| 3 2 −5 | 1.9619 | 46.24 | 2 | 289.2 | 7.4 | 40.8 | 5.3 |
| 4 2 −2 | 1.9105 | 47.56 | 2 | 397.8 | 13.1 | 89.0 | 24.0 |
| 2 0 −6 | 1.9102 | 47.56 | 2 | 398.0 | 13.1 | 89.0 | 24.0 |
| 3 −4 5 | 1.7683 | 51.65 | 2 | 336.0 | 7.7 | 77.1 | 15.6 |
| 1 −6 1 | 1.7679 | 51.66 | 2 | 334.6 | 7.7 | 76.8 | 15.5 |
| 4 −2 4 | 1.7469 | 52.33 | 2 | 96.4 | 0.6 | 59.4 | 9.1 |
| −1 5 2 | 1.7464 | 52.35 | 2 | 96.0 | 0.6 | 59.3 | 9.1 |
| −5 4 1 | 1.7333 | 52.77 | 2 | 497.4 | 16.2 | 105.7 | 28.4 |
| 2 −6 4 | 1.7182 | 53.27 | 2 | 214.7 | 2.9 | 64.6 | 10.4 |
| 2 2 4 | 1.7055 | 53.70 | 2 | 632.9 | 25.1 | 167.5 | 69.4 |
| 4 3 −3 | 1.7008 | 53.86 | 2 | 249.7 | 3.9 | 89.5 | 19.7 |
| 2 1 −7 | 1.7006 | 53.87 | 2 | 249.0 | 3.9 | 89.4 | 19.7 |
| 1 −6 5 | 1.6549 | 55.48 | 2 | 29.4 | 0.1 | 98.9 | 23.0 |
| 1 −4 7 | 1.6235 | 56.65 | 2 | 199.2 | 2.2 | 59.1 | 7.9 |
| 1 6 −3 | 1.6234 | 56.65 | 2 | 199.3 | 2.2 | 59.2 | 8.0 |
| 5 −4 3 | 1.6127 | 57.06 | 2 | 131.0 | 0.9 | 104.2 | 24.4 |
| −3 6 1 | 1.6123 | 57.08 | 2 | 130.3 | 0.9 | 104.1 | 24.3 |
| 5 0 −5 | 1.6046 | 57.38 | 2 | 410.9 | 9.1 | 85.0 | 16.1 |
| 4 2 −6 | 1.5954 | 57.74 | 2 | 65.0 | 0.2 | 78.5 | 13.6 |
| −6 2 2 | 1.5862 | 58.11 | 2 | 121.8 | 0.8 | 56.7 | 7.0 |
| −5 3 4 | 1.5860 | 58.12 | 2 | 121.2 | 0.8 | 56.6 | 7.0 |
| −6 1 1 | 1.5821 | 58.27 | 2 | 59.1 | 0.2 | 120.1 | 31.4 |
| −4 3 5 | 1.5817 | 58.29 | 2 | 58.5 | 0.2 | 120.2 | 31.4 |
| 3 −5 6 | 1.5347 | 60.26 | 2 | 276.3 | 3.7 | 104.6 | 22.6 |
| 1 −7 2 | 1.5344 | 60.27 | 2 | 276.8 | 3.7 | 104.5 | 22.6 |
| 6 0 −2 | 1.5337 | 60.30 | 2 | 139.4 | 0.9 | 86.5 | 15.4 |
| −4 2 6 | 1.5333 | 60.31 | 2 | 139.2 | 0.9 | 86.4 | 15.4 |
| 3 5 −4 | 1.5192 | 60.93 | 2 | 115.4 | 0.6 | 64.9 | 8.6 |
| 1 3 −8 | 1.5192 | 60.93 | 2 | 115.3 | 0.6 | 64.9 | 8.6 |
| 4 −1 5 | 1.5102 | 61.34 | 2 | 77.3 | 0.3 | 91.0 | 16.7 |
| 0 5 3 | 1.5099 | 61.35 | 2 | 76.1 | 0.3 | 91.0 | 16.7 |
| 4 3 1 | 1.5042 | 61.61 | 2 | 110.9 | 0.6 | 60.4 | 7.3 |
| 0 1 7 | 1.5040 | 61.61 | 2 | 110.0 | 0.6 | 60.5 | 7.3 |
| −6 4 2 | 1.4824 | 62.62 | 2 | 235.3 | 2.5 | 61.3 | 7.3 |
| 0 4 −8 | 1.4812 | 62.67 | 2 | 138.5 | 0.9 | 139.3 | 37.8 |
| 2 6 −4 | 1.4812 | 62.67 | 2 | 137.7 | 0.8 | 139.2 | 37.7 |
| 5 1 2 | 1.4765 | 62.89 | 2 | 56.7 | 0.1 | 107.3 | 22.3 |
| −1 3 6 | 1.4761 | 62.91 | 2 | 55.7 | 0.1 | 107.3 | 22.3 |
| 6 −4 2 | 1.4689 | 63.26 | 2 | 129.7 | 0.7 | 89.3 | 15.3 |
| −4 6 2 | 1.4685 | 63.28 | 2 | 129.4 | 0.7 | 89.3 | 15.3 |
| 2 −7 5 | 1.4633 | 63.52 | 2 | 141.3 | 0.9 | 69.1 | 9.1 |
| 3 4 −7 | 1.4530 | 64.03 | 2 | 164.6 | 1.1 | 118.5 | 26.5 |
| 4 −7 3 | 1.4388 | 64.74 | 2 | 351.5 | 5.1 | 114.9 | 24.5 |
| 5 2 1 | 1.4381 | 64.77 | 2 | 88.0 | 0.3 | 96.0 | 17.1 |
| −1 2 7 | 1.4378 | 64.79 | 2 | 88.3 | 0.3 | 95.9 | 17.1 |
| 4 −2 6 | 1.4195 | 65.73 | 2 | 178.2 | 1.3 | 102.4 | 19.1 |
| 0 6 2 | 1.4192 | 65.75 | 2 | 176.7 | 1.2 | 102.2 | 19.0 |
| −6 1 5 | 1.4170 | 65.86 | 2 | 242.9 | 2.3 | 64.4 | 7.5 |
| 4 3 −7 | 1.4138 | 66.03 | 2 | 211.8 | 1.8 | 104.4 | 19.7 |
| 3 5 0 | 1.4121 | 66.12 | 2 | 347.4 | 4.8 | 119.6 | 25.8 |
| 1 −1 8 | 1.4121 | 66.12 | 2 | 346.4 | 4.7 | 119.5 | 25.8 |
| 1 −7 6 | 1.4064 | 66.42 | 2 | 172.3 | 1.2 | 75.8 | 10.3 |
| 1 6 −7 | 1.3987 | 66.83 | 2 | 167.1 | 1.1 | 62.9 | 7.0 |
| 5 −2 5 | 1.3798 | 67.87 | 2 | 95.5 | 0.3 | 77.8 | 10.5 |
| −1 6 3 | 1.3794 | 67.89 | 2 | 95.8 | 0.3 | 77.8 | 10.5 |
| −7 2 1 | 1.3714 | 68.35 | 2 | 26.9 | 0.0 | 77.6 | 10.4 |
| 6 −5 3 | 1.3713 | 68.35 | 2 | 141.5 | 0.7 | 77.3 | 10.3 |
| −5 4 5 | 1.3711 | 68.36 | 2 | 26.8 | 0.0 | 77.4 | 10.3 |
| −4 7 1 | 1.3710 | 68.37 | 2 | 140.7 | 0.7 | 77.2 | 10.3 |
| −5 3 6 | 1.3530 | 69.41 | 2 | 55.1 | 0.1 | 63.6 | 6.8 |

### Ordering F2-7

DFT's static cell, in P1, has a = 9.557, b = 10.829 and c = 12.215 Å, with α = 108.1°, β = 97.5° and γ = 106.7°. The thermal strain comes from the learned potential's phonons in twelve strained cells. To first order it is the elastic compliance times Σ E·γ/V, where E is a mode's energy with its zero-point part, γ its Grüneisen tensor and V the volume. At 300 K that gives 0.47%, 0.60% and 0.44% along a, b and c. The cell then has a = 9.602, b = 10.894 and c = 12.269 Å, with α = 108.2°, β = 97.5° and γ = 106.8°, which is 1.4% larger in volume. The fractional coordinates are left as DFT's.

#### Thermal motion

An atom of mass m has U = Σ E·e·e*/(m·ω²), averaged over the mesh's wave vectors and summed over the branches, where E is a mode's energy with its zero-point part and e the atom's part of its eigenvector. These come from the learned potential's harmonic phonons, on a mesh of 8×6×6. A finite mesh misses a little of the longest waves' motion. At 300 K the distinct sites have the following, in Å², with B = 8π²U for the mean.

| Element and Wyckoff letter | x | y | z | Least U | Middle | Greatest | Mean U | B |
| --- | --- | --- | --- | --- | --- | --- | --- | --- |
| P a | 0.9671 | 0.5986 | 0.7246 | 0.0071 | 0.0078 | 0.0140 | 0.0096 | 0.76 |
| P a | 0.4642 | 0.0968 | 0.2195 | 0.0071 | 0.0078 | 0.0143 | 0.0097 | 0.77 |
| S a | 0.9754 | 0.0280 | 0.7524 | 0.0081 | 0.0094 | 0.0151 | 0.0109 | 0.86 |
| S a | 0.3994 | 0.3578 | 0.6266 | 0.0079 | 0.0092 | 0.0152 | 0.0108 | 0.85 |
| S a | 0.7006 | 0.1871 | 0.8151 | 0.0062 | 0.0065 | 0.0081 | 0.0069 | 0.55 |
| S a | 0.6756 | 0.2049 | 0.5671 | 0.0062 | 0.0065 | 0.0079 | 0.0069 | 0.54 |
| S a | 0.9942 | 0.1702 | 0.6729 | 0.0080 | 0.0091 | 0.0138 | 0.0103 | 0.81 |
| S a | 0.3827 | 0.2156 | 0.7072 | 0.0083 | 0.0092 | 0.0128 | 0.0101 | 0.80 |
| S a | 0.6335 | 0.8605 | 0.7584 | 0.0083 | 0.0083 | 0.0102 | 0.0089 | 0.71 |
| S a | 0.9956 | 0.7796 | 0.8737 | 0.0073 | 0.0085 | 0.0128 | 0.0095 | 0.75 |
| S a | 0.7283 | 0.7813 | 0.5043 | 0.0083 | 0.0093 | 0.0151 | 0.0109 | 0.86 |
| S a | 0.6541 | 0.6086 | 0.8777 | 0.0081 | 0.0086 | 0.0146 | 0.0104 | 0.82 |
| S a | 0.4486 | 0.9341 | 0.5609 | 0.0061 | 0.0064 | 0.0080 | 0.0068 | 0.54 |
| S a | 0.9160 | 0.4541 | 0.8177 | 0.0066 | 0.0079 | 0.0086 | 0.0077 | 0.61 |
| S a | 0.7433 | 0.9228 | 0.4245 | 0.0079 | 0.0091 | 0.0133 | 0.0101 | 0.80 |
| S a | 0.6314 | 0.4682 | 0.9581 | 0.0083 | 0.0086 | 0.0130 | 0.0100 | 0.79 |
| S a | 0.3441 | 0.9962 | 0.8353 | 0.0093 | 0.0094 | 0.0103 | 0.0097 | 0.76 |
| S a | 0.7439 | 0.5293 | 0.6220 | 0.0075 | 0.0092 | 0.0128 | 0.0099 | 0.78 |
| S a | 0.4708 | 0.5267 | 0.2550 | 0.0088 | 0.0095 | 0.0151 | 0.0111 | 0.88 |
| S a | 0.8868 | 0.8583 | 0.1339 | 0.0076 | 0.0084 | 0.0171 | 0.0110 | 0.87 |
| S a | 0.2016 | 0.6815 | 0.3108 | 0.0061 | 0.0066 | 0.0080 | 0.0069 | 0.55 |
| S a | 0.1836 | 0.7002 | 0.0625 | 0.0064 | 0.0065 | 0.0077 | 0.0069 | 0.54 |
| S a | 0.4930 | 0.6688 | 0.1762 | 0.0085 | 0.0093 | 0.0136 | 0.0105 | 0.83 |
| S a | 0.8712 | 0.7166 | 0.2120 | 0.0079 | 0.0083 | 0.0144 | 0.0102 | 0.81 |
| S a | 0.1318 | 0.3549 | 0.2615 | 0.0084 | 0.0093 | 0.0109 | 0.0095 | 0.75 |
| S a | 0.4897 | 0.2741 | 0.3706 | 0.0074 | 0.0083 | 0.0128 | 0.0095 | 0.75 |
| S a | 0.2210 | 0.2778 | 0.0057 | 0.0089 | 0.0094 | 0.0150 | 0.0111 | 0.87 |
| S a | 0.1479 | 0.1050 | 0.3755 | 0.0078 | 0.0084 | 0.0149 | 0.0104 | 0.82 |
| S a | 0.9541 | 0.4348 | 0.0640 | 0.0062 | 0.0066 | 0.0080 | 0.0069 | 0.55 |
| S a | 0.4208 | 0.9546 | 0.3171 | 0.0064 | 0.0080 | 0.0086 | 0.0077 | 0.61 |
| S a | 0.2405 | 0.4165 | 0.9234 | 0.0086 | 0.0093 | 0.0138 | 0.0106 | 0.84 |
| S a | 0.1286 | 0.9643 | 0.4568 | 0.0079 | 0.0084 | 0.0132 | 0.0098 | 0.78 |
| S a | 0.8451 | 0.4957 | 0.3355 | 0.0092 | 0.0094 | 0.0103 | 0.0096 | 0.76 |
| S a | 0.2386 | 0.0233 | 0.1175 | 0.0073 | 0.0086 | 0.0129 | 0.0096 | 0.76 |
| Cl a | 0.8747 | 0.1051 | 0.0139 | 0.0081 | 0.0104 | 0.0114 | 0.0100 | 0.79 |
| Cl a | 0.7973 | 0.1492 | 0.2914 | 0.0089 | 0.0103 | 0.0141 | 0.0111 | 0.88 |
| Cl a | 0.6133 | 0.2432 | 0.0771 | 0.0086 | 0.0114 | 0.0128 | 0.0109 | 0.86 |
| Cl a | 0.0405 | 0.3899 | 0.5321 | 0.0090 | 0.0105 | 0.0143 | 0.0112 | 0.89 |
| Cl a | 0.3776 | 0.6083 | 0.5150 | 0.0082 | 0.0100 | 0.0114 | 0.0099 | 0.78 |
| Cl a | 0.3036 | 0.6483 | 0.7907 | 0.0091 | 0.0104 | 0.0145 | 0.0113 | 0.89 |
| Cl a | 0.1141 | 0.7430 | 0.5776 | 0.0085 | 0.0112 | 0.0130 | 0.0109 | 0.86 |
| Cl a | 0.5419 | 0.8890 | 0.0303 | 0.0090 | 0.0102 | 0.0142 | 0.0111 | 0.88 |
| Ti a | 0.9775 | 0.2562 | 0.8828 | 0.0066 | 0.0076 | 0.0090 | 0.0077 | 0.61 |
| Ti a | 0.5942 | 0.0285 | 0.9156 | 0.0066 | 0.0079 | 0.0113 | 0.0086 | 0.68 |
| Ti a | 0.6437 | 0.3788 | 0.7470 | 0.0062 | 0.0076 | 0.0079 | 0.0072 | 0.57 |
| Ti a | 0.3715 | 0.8060 | 0.6953 | 0.0066 | 0.0078 | 0.0113 | 0.0086 | 0.68 |
| Ti a | 0.4833 | 0.7601 | 0.3874 | 0.0068 | 0.0076 | 0.0091 | 0.0078 | 0.62 |
| Ti a | 0.0950 | 0.5266 | 0.4140 | 0.0066 | 0.0081 | 0.0113 | 0.0087 | 0.69 |
| Ti a | 0.2295 | 0.5086 | 0.1350 | 0.0061 | 0.0075 | 0.0077 | 0.0071 | 0.56 |
| Ti a | 0.8751 | 0.3075 | 0.1944 | 0.0066 | 0.0081 | 0.0114 | 0.0087 | 0.69 |
| V a | 0.7730 | 0.3451 | 0.4485 | 0.0071 | 0.0072 | 0.0111 | 0.0085 | 0.67 |
| V a | 0.2746 | 0.8429 | 0.9458 | 0.0070 | 0.0071 | 0.0110 | 0.0084 | 0.66 |
| Nb a | 0.9056 | 0.6350 | 0.0056 | 0.0053 | 0.0065 | 0.0067 | 0.0062 | 0.49 |
| Nb a | 0.1360 | 0.8645 | 0.2358 | 0.0064 | 0.0066 | 0.0066 | 0.0066 | 0.52 |
| Ta a | 0.7274 | 0.0140 | 0.6377 | 0.0057 | 0.0066 | 0.0068 | 0.0064 | 0.50 |
| Ta a | 0.3943 | 0.1251 | 0.4945 | 0.0062 | 0.0065 | 0.0073 | 0.0067 | 0.53 |

| T (K) | Mean U of P | Mean U of S | Mean U of Cl | Mean U of Ti | Mean U of V | Mean U of Nb | Mean U of Ta |
| --- | --- | --- | --- | --- | --- | --- | --- |
| 0 | 0.0025 | 0.0026 | 0.0029 | 0.0020 | 0.0020 | 0.0012 | 0.0010 |
| 100 | 0.0041 | 0.0040 | 0.0045 | 0.0033 | 0.0034 | 0.0024 | 0.0024 |
| 200 | 0.0068 | 0.0066 | 0.0075 | 0.0056 | 0.0058 | 0.0044 | 0.0044 |
| 300 | 0.0097 | 0.0094 | 0.0108 | 0.0081 | 0.0084 | 0.0064 | 0.0065 |
| 400 | 0.0127 | 0.0123 | 0.0142 | 0.0106 | 0.0111 | 0.0084 | 0.0086 |
| 600 | 0.0187 | 0.0182 | 0.0211 | 0.0157 | 0.0164 | 0.0125 | 0.0129 |
| 900 | 0.0279 | 0.0271 | 0.0314 | 0.0235 | 0.0246 | 0.0187 | 0.0193 |

#### The strongest X-ray line, worked through

For 1 −2 1, d = 5.1213 Å, so 2θ = 17.30° and sin θ/λ = 0.0976 per Å. Each element's sum is over its atoms in the calculated cell of 56, and holds their phases and thermal factors.

| Element | f (electrons) | Sum, real part | Imaginary part |
| --- | --- | --- | --- |
| P | 13.21 | −1.978 | 0.096 |
| S | 14.25 | −4.614 | 3.871 |
| Cl | 15.31 | 0.755 | −3.694 |
| Ti | 19.50 | −6.204 | 2.808 |
| V | 20.56 | −1.942 | −0.408 |
| Nb | 37.76 | −1.250 | −1.549 |
| Ta | 68.96 | −1.159 | 0.088 |

Adding f times each sum gives |F| = 368.4 electrons. The line's strength is |F|² times the number of equivalent reflections, 2, times the Lorentz and polarisation factor (1 + cos²2θ)/(sin²θ·cos θ) = 85.5. Neutrons have the same form without the factor 1 + cos²2θ.

#### Lines

From 2θ = 3.1° to 70°, 502 distinct reflections reach 1% of the strongest for X-rays or for neutrons. These are the 150 strongest. Reflections that overlap are listed apart.

| h k l | d (Å) | 2θ (°) | Equivalents | X-ray F (electrons) | X-ray strength (strongest = 100) | Neutron F (fm) | Neutron strength (strongest = 100) |
| --- | --- | --- | --- | --- | --- | --- | --- |
| 0 0 1 | 11.3070 | 7.81 | 2 | 63.8 | 15.0 | 6.6 | 4.1 |
| 0 1 0 | 9.6959 | 9.11 | 2 | 87.2 | 20.6 | 19.3 | 25.9 |
| 0 1 −1 | 9.2324 | 9.57 | 2 | 140.0 | 48.1 | 34.8 | 76.3 |
| 1 −1 0 | 8.1318 | 10.87 | 2 | 186.4 | 65.9 | 19.7 | 19.0 |
| 1 0 −1 | 8.0110 | 11.04 | 2 | 218.2 | 87.6 | 12.0 | 6.9 |
| 1 −1 1 | 6.8965 | 12.83 | 2 | 47.5 | 3.1 | 18.5 | 12.1 |
| −1 1 1 | 6.3419 | 13.95 | 2 | 66.1 | 5.0 | 20.6 | 12.7 |
| 0 1 1 | 6.3012 | 14.04 | 2 | 126.8 | 18.1 | 20.4 | 12.3 |
| 1 0 1 | 6.2997 | 14.05 | 2 | 41.9 | 2.0 | 29.7 | 26.0 |
| 0 0 2 | 5.6535 | 15.66 | 2 | 51.5 | 2.4 | 36.2 | 31.1 |
| 1 1 0 | 5.6534 | 15.66 | 2 | 60.8 | 3.3 | 29.1 | 20.2 |
| 1 0 −2 | 5.4043 | 16.39 | 2 | 84.8 | 5.9 | 16.1 | 5.7 |
| 0 2 −1 | 5.2046 | 17.02 | 2 | 58.3 | 2.6 | 19.5 | 7.6 |
| 1 −2 1 | 5.1213 | 17.30 | 2 | 368.4 | 100.0 | 45.0 | 39.6 |
| 1 1 −2 | 5.0312 | 17.61 | 2 | 261.5 | 48.6 | 28.4 | 15.2 |
| 0 2 0 | 4.8480 | 18.29 | 2 | 51.3 | 1.7 | 38.1 | 25.4 |
| 2 −1 0 | 4.7275 | 18.76 | 2 | 75.6 | 3.6 | 20.5 | 7.0 |
| −2 1 1 | 4.4866 | 19.77 | 2 | 141.6 | 11.2 | 19.6 | 5.8 |
| 2 −1 1 | 4.2465 | 20.90 | 2 | 84.4 | 3.6 | 32.9 | 14.6 |
| 2 −2 0 | 4.0659 | 21.84 | 2 | 189.5 | 16.4 | 48.0 | 28.6 |
| 1 2 −1 | 4.0541 | 21.91 | 2 | 114.8 | 6.0 | 43.1 | 22.9 |
| 0 1 −3 | 4.0538 | 21.91 | 2 | 17.9 | 0.1 | 23.9 | 7.0 |
| 2 0 −2 | 4.0055 | 22.18 | 2 | 38.9 | 0.7 | 40.2 | 19.5 |
| 1 0 −3 | 3.8197 | 23.27 | 2 | 87.6 | 3.1 | 33.2 | 12.1 |
| 1 −2 3 | 3.4625 | 25.71 | 2 | 87.6 | 2.5 | 31.0 | 8.7 |
| 1 −3 2 | 3.4382 | 25.89 | 2 | 195.9 | 12.2 | 51.8 | 24.0 |
| 1 2 −3 | 3.3924 | 26.25 | 2 | 289.7 | 26.0 | 59.6 | 31.0 |
| 2 −3 1 | 3.2484 | 27.43 | 2 | 107.1 | 3.2 | 100.9 | 81.5 |
| 1 2 1 | 3.2048 | 27.82 | 2 | 76.4 | 1.6 | 50.9 | 20.2 |
| 1 0 3 | 3.2044 | 27.82 | 2 | 79.6 | 1.7 | 52.7 | 21.6 |
| 2 1 −3 | 3.1872 | 27.97 | 2 | 159.0 | 6.8 | 66.4 | 34.0 |
| −2 2 2 | 3.1710 | 28.12 | 2 | 34.2 | 0.3 | 33.3 | 8.4 |
| 0 2 2 | 3.1506 | 28.30 | 2 | 90.4 | 2.2 | 31.9 | 7.7 |
| 2 0 2 | 3.1498 | 28.31 | 2 | 89.8 | 2.1 | 32.4 | 7.9 |
| 0 1 3 | 3.1433 | 28.37 | 2 | 67.3 | 1.2 | 51.0 | 19.5 |
| 2 1 1 | 3.1429 | 28.37 | 2 | 69.9 | 1.3 | 49.7 | 18.5 |
| 0 3 −3 | 3.0775 | 28.99 | 2 | 40.9 | 0.4 | 59.0 | 25.1 |
| 0 2 −4 | 2.9633 | 30.13 | 2 | 54.0 | 0.7 | 44.7 | 13.4 |
| −3 2 1 | 2.9615 | 30.15 | 2 | 14.6 | 0.0 | 32.5 | 7.1 |
| −3 1 2 | 2.9438 | 30.34 | 2 | 33.4 | 0.3 | 115.3 | 88.0 |
| 3 −2 1 | 2.9366 | 30.41 | 2 | 47.1 | 0.5 | 41.2 | 11.2 |
| 0 0 4 | 2.8268 | 31.63 | 2 | 75.4 | 1.2 | 87.7 | 47.0 |
| 2 2 0 | 2.8267 | 31.63 | 2 | 73.3 | 1.1 | 88.7 | 48.2 |
| 1 3 0 | 2.7467 | 32.57 | 2 | 68.1 | 0.9 | 110.0 | 70.1 |
| 1 −1 4 | 2.7462 | 32.58 | 2 | 69.0 | 0.9 | 109.8 | 69.8 |
| −1 2 3 | 2.7188 | 32.92 | 2 | 684.8 | 89.5 | 132.7 | 100.0 |
| 3 0 1 | 2.7180 | 32.93 | 2 | 682.8 | 89.0 | 131.8 | 98.6 |
| 3 −3 0 | 2.7106 | 33.02 | 2 | 43.1 | 0.4 | 34.9 | 6.9 |
| 1 −4 1 | 2.7101 | 33.03 | 2 | 73.4 | 1.0 | 34.3 | 6.6 |
| 2 0 −4 | 2.7021 | 33.13 | 2 | 124.9 | 2.9 | 36.6 | 7.5 |
| 3 0 −3 | 2.6703 | 33.53 | 2 | 132.8 | 3.2 | 116.3 | 74.2 |
| −1 3 2 | 2.6163 | 34.25 | 2 | 44.0 | 0.3 | 47.3 | 11.8 |
| 3 −1 2 | 2.6155 | 34.26 | 2 | 45.4 | 0.4 | 48.3 | 12.3 |
| −1 1 4 | 2.5998 | 34.47 | 2 | 208.3 | 7.5 | 47.9 | 12.0 |
| 3 1 0 | 2.5994 | 34.48 | 2 | 209.2 | 7.6 | 48.4 | 12.2 |
| 2 −4 2 | 2.5607 | 35.01 | 2 | 232.4 | 9.0 | 117.6 | 70.1 |
| 1 −4 3 | 2.5439 | 35.25 | 2 | 277.3 | 12.6 | 16.8 | 1.4 |
| 2 −4 0 | 2.5334 | 35.40 | 2 | 120.0 | 2.3 | 40.7 | 8.2 |
| 1 3 −4 | 2.5178 | 35.63 | 2 | 498.1 | 39.9 | 123.1 | 74.3 |
| 0 4 0 | 2.4240 | 37.06 | 2 | 41.3 | 0.3 | 62.0 | 17.6 |
| 2 −2 4 | 2.4233 | 37.07 | 2 | 39.3 | 0.2 | 62.6 | 17.9 |
| 2 3 −1 | 2.4075 | 37.32 | 2 | 129.9 | 2.5 | 54.6 | 13.4 |
| 0 1 −5 | 2.4074 | 37.32 | 2 | 132.1 | 2.5 | 54.1 | 13.2 |
| −3 2 3 | 2.3928 | 37.56 | 2 | 140.8 | 2.8 | 38.4 | 6.6 |
| 3 −4 1 | 2.3463 | 38.33 | 2 | 118.9 | 1.9 | 100.5 | 43.4 |
| 0 4 −4 | 2.3081 | 38.99 | 2 | 400.8 | 21.2 | 63.5 | 16.8 |
| 3 1 −4 | 2.3030 | 39.08 | 2 | 73.4 | 0.7 | 41.7 | 7.2 |
| 1 4 −1 | 2.2870 | 39.37 | 2 | 189.5 | 4.6 | 72.9 | 21.8 |
| 1 −2 5 | 2.2866 | 39.37 | 2 | 187.9 | 4.6 | 71.5 | 20.9 |
| −4 2 2 | 2.2433 | 40.17 | 2 | 323.6 | 12.9 | 57.6 | 13.1 |
| −2 3 3 | 2.2383 | 40.26 | 2 | 109.7 | 1.5 | 52.3 | 10.8 |
| 4 −1 1 | 2.2376 | 40.27 | 2 | 105.6 | 1.4 | 50.2 | 9.9 |
| −4 1 3 | 2.1704 | 41.58 | 2 | 164.2 | 3.1 | 66.9 | 16.6 |
| −2 4 2 | 2.1239 | 42.53 | 2 | 484.1 | 25.4 | 86.0 | 26.4 |
| 4 −2 2 | 2.1232 | 42.54 | 2 | 485.3 | 25.5 | 85.9 | 26.3 |
| −2 1 5 | 2.1042 | 42.95 | 2 | 274.3 | 8.0 | 31.1 | 3.4 |
| 4 1 −1 | 2.1039 | 42.95 | 2 | 275.5 | 8.1 | 30.7 | 3.3 |
| 0 5 −1 | 2.0408 | 44.35 | 2 | 441.7 | 19.3 | 83.0 | 22.9 |
| 2 −3 5 | 2.0403 | 44.36 | 2 | 444.5 | 19.5 | 84.4 | 23.6 |
| 2 4 −2 | 2.0271 | 44.67 | 2 | 308.5 | 9.2 | 38.4 | 4.8 |
| 0 2 −6 | 2.0269 | 44.67 | 2 | 308.5 | 9.2 | 39.1 | 5.0 |
| 1 1 −6 | 2.0258 | 44.70 | 2 | 77.0 | 0.6 | 61.0 | 12.2 |
| 3 3 −2 | 2.0258 | 44.70 | 2 | 79.3 | 0.6 | 62.1 | 12.6 |
| 3 −5 2 | 1.9973 | 45.37 | 2 | 313.9 | 9.2 | 22.5 | 1.6 |
| 3 2 −5 | 1.9600 | 46.28 | 2 | 282.2 | 7.1 | 42.0 | 5.4 |
| 2 0 −6 | 1.9098 | 47.57 | 2 | 402.3 | 13.6 | 92.9 | 25.3 |
| 4 2 −2 | 1.9097 | 47.58 | 2 | 404.4 | 13.8 | 93.2 | 25.5 |
| 0 5 −5 | 1.8465 | 49.31 | 2 | 100.5 | 0.8 | 60.9 | 10.3 |
| 4 2 0 | 1.8010 | 50.64 | 2 | 99.6 | 0.7 | 49.4 | 6.5 |
| 1 −6 1 | 1.7698 | 51.60 | 2 | 335.8 | 7.9 | 79.4 | 16.2 |
| 3 −4 5 | 1.7693 | 51.62 | 2 | 334.1 | 7.8 | 78.3 | 15.7 |
| 4 −2 4 | 1.7481 | 52.29 | 2 | 85.1 | 0.5 | 58.7 | 8.7 |
| −5 4 1 | 1.7318 | 52.82 | 2 | 500.2 | 16.6 | 107.0 | 28.2 |
| 2 −6 4 | 1.7191 | 53.24 | 2 | 209.5 | 2.9 | 65.1 | 10.3 |
| 2 2 4 | 1.7085 | 53.60 | 2 | 634.0 | 25.8 | 168.1 | 68.1 |
| 2 1 −7 | 1.7002 | 53.88 | 2 | 236.6 | 3.6 | 90.3 | 19.5 |
| 4 3 −3 | 1.7001 | 53.88 | 2 | 232.4 | 3.4 | 88.1 | 18.5 |
| 2 4 −6 | 1.6962 | 54.02 | 2 | 159.6 | 1.6 | 54.4 | 7.0 |
| 1 −6 5 | 1.6557 | 55.45 | 2 | 37.0 | 0.1 | 103.8 | 24.6 |
| −2 2 6 | 1.6550 | 55.48 | 2 | 76.6 | 0.3 | 54.6 | 6.8 |
| 1 6 −3 | 1.6246 | 56.61 | 2 | 182.6 | 1.9 | 61.9 | 8.5 |
| 1 −4 7 | 1.6244 | 56.62 | 2 | 184.1 | 1.9 | 63.2 | 8.8 |
| 4 −6 2 | 1.6242 | 56.62 | 2 | 216.1 | 2.6 | 55.5 | 6.8 |
| −3 6 1 | 1.6131 | 57.05 | 2 | 111.3 | 0.7 | 108.6 | 25.8 |
| 5 −4 3 | 1.6126 | 57.07 | 2 | 109.3 | 0.7 | 108.0 | 25.4 |
| 5 0 −5 | 1.6022 | 57.47 | 2 | 417.3 | 9.6 | 86.4 | 16.1 |
| 4 2 −6 | 1.5936 | 57.81 | 2 | 77.8 | 0.3 | 88.8 | 16.9 |
| −6 2 2 | 1.5841 | 58.19 | 2 | 122.1 | 0.8 | 55.9 | 6.6 |
| −4 3 5 | 1.5809 | 58.32 | 2 | 42.8 | 0.1 | 122.4 | 31.6 |
| −6 1 1 | 1.5806 | 58.33 | 2 | 40.4 | 0.1 | 122.4 | 31.6 |
| 1 −7 2 | 1.5359 | 60.20 | 2 | 271.1 | 3.6 | 107.4 | 23.2 |
| 3 −5 6 | 1.5355 | 60.22 | 2 | 273.7 | 3.7 | 108.4 | 23.6 |
| −4 2 6 | 1.5323 | 60.36 | 2 | 141.8 | 1.0 | 87.7 | 15.4 |
| 6 0 −2 | 1.5320 | 60.37 | 2 | 144.1 | 1.0 | 89.1 | 15.9 |
| 3 4 1 | 1.5260 | 60.64 | 2 | 190.7 | 1.8 | 54.6 | 5.9 |
| 3 5 −4 | 1.5194 | 60.93 | 2 | 123.0 | 0.7 | 74.9 | 11.1 |
| 1 3 −8 | 1.5193 | 60.93 | 2 | 121.4 | 0.7 | 74.1 | 10.8 |
| 0 5 3 | 1.5123 | 61.24 | 2 | 81.2 | 0.3 | 91.0 | 16.2 |
| 4 −1 5 | 1.5119 | 61.26 | 2 | 78.9 | 0.3 | 92.4 | 16.7 |
| 0 1 7 | 1.5059 | 61.53 | 2 | 113.5 | 0.6 | 58.5 | 6.7 |
| 4 3 1 | 1.5058 | 61.54 | 2 | 110.2 | 0.6 | 60.8 | 7.2 |
| −6 3 3 | 1.4955 | 62.00 | 2 | 286.0 | 3.8 | 59.2 | 6.7 |
| 2 5 1 | 1.4939 | 62.08 | 2 | 45.5 | 0.1 | 55.5 | 5.9 |
| 2 6 −4 | 1.4818 | 62.64 | 2 | 151.5 | 1.0 | 145.4 | 40.0 |
| 0 4 −8 | 1.4816 | 62.65 | 2 | 149.3 | 1.0 | 144.0 | 39.3 |
| −6 4 2 | 1.4808 | 62.69 | 2 | 239.4 | 2.6 | 65.8 | 8.2 |
| −1 3 6 | 1.4778 | 62.83 | 2 | 17.8 | 0.0 | 107.0 | 21.6 |
| 5 1 2 | 1.4775 | 62.85 | 2 | 13.7 | 0.0 | 106.1 | 21.2 |
| −4 6 2 | 1.4687 | 63.27 | 2 | 132.3 | 0.8 | 94.7 | 16.8 |
| 6 −4 2 | 1.4683 | 63.28 | 2 | 134.5 | 0.8 | 95.8 | 17.1 |
| 2 −7 5 | 1.4641 | 63.49 | 2 | 140.8 | 0.9 | 72.3 | 9.7 |
| 3 4 −7 | 1.4521 | 64.07 | 2 | 177.9 | 1.4 | 123.2 | 27.8 |
| −1 2 7 | 1.4393 | 64.71 | 2 | 98.8 | 0.4 | 103.0 | 19.2 |
| 4 −7 3 | 1.4391 | 64.72 | 2 | 349.8 | 5.2 | 115.9 | 24.3 |
| 5 2 1 | 1.4390 | 64.73 | 2 | 103.1 | 0.4 | 105.6 | 20.2 |
| 0 6 2 | 1.4214 | 65.63 | 2 | 175.0 | 1.3 | 107.4 | 20.4 |
| 4 −2 6 | 1.4210 | 65.65 | 2 | 171.9 | 1.2 | 105.4 | 19.7 |
| 3 5 0 | 1.4138 | 66.03 | 2 | 335.9 | 4.6 | 115.9 | 23.6 |
| 1 −1 8 | 1.4137 | 66.03 | 2 | 343.1 | 4.7 | 119.8 | 25.2 |
| 4 3 −7 | 1.4125 | 66.10 | 2 | 207.1 | 1.7 | 103.3 | 18.7 |
| 1 −7 6 | 1.4070 | 66.39 | 2 | 172.1 | 1.2 | 76.1 | 10.1 |
| 1 6 −7 | 1.3988 | 66.83 | 2 | 169.1 | 1.1 | 72.0 | 9.0 |
| −1 6 3 | 1.3814 | 67.79 | 2 | 93.1 | 0.3 | 88.1 | 13.2 |
| 5 −2 5 | 1.3809 | 67.81 | 2 | 97.7 | 0.4 | 90.2 | 13.8 |
| 2 6 0 | 1.3733 | 68.24 | 2 | 284.3 | 3.0 | 61.0 | 6.3 |
| 2 −2 8 | 1.3731 | 68.25 | 2 | 283.2 | 3.0 | 60.3 | 6.1 |
| −4 7 1 | 1.3714 | 68.34 | 2 | 136.2 | 0.7 | 78.4 | 10.3 |
| 6 −5 3 | 1.3711 | 68.36 | 2 | 136.5 | 0.7 | 78.1 | 10.2 |
| −5 4 5 | 1.3702 | 68.41 | 2 | 45.2 | 0.1 | 91.3 | 13.9 |
| −7 2 1 | 1.3699 | 68.43 | 2 | 43.6 | 0.1 | 91.6 | 14.0 |

### Limits

Texture, absorption, anomalous scattering and diffuse scattering are left out. Each ordering is periodic, so lines that come only from its order would be weaker, broader or absent in a disordered sample. The neutron pattern is the nuclei's alone, with no magnetic lines. No separate long-range electric term is added to the phonons, so the splitting of longitudinal from transverse optical modes is missing at Γ and rough near it.

## Local structure and the atoms' vibrations of polymorph F2

The phonons here are calculated in the learned interatomic potential that was used for the structure search.

Total scattering and X-ray absorption fine structure see distances between atoms, blurred by vibration. Neighbours tend to move together, so the blur is less than their separate motions would give. For two atoms joined by the unit vector d, the mean square relative displacement is σ² = d·U₁·d + d·U₂·d − 2⟨(d·u₁)(d·u₂)⟩, where U is an atom's own mean square displacement and the last term is summed over all the phonons with their phases.

Polymorph F2 is an ensemble of orderings. This covers ordering F2-1 (P1, 56 atoms) and ordering F2-7 (P1, 56 atoms), which stand for 83% and 17% of its weight at 300 K, each for itself and for any uncalculated orderings that are assigned to it.

### Ordering F2-1

The phonons are the learned potential's, from a supercell of 2240 atoms and a mesh of 8×6×6 wave vectors. Distances are those of its static structure, with no thermal expansion.

#### Near contacts

Each row is a set of contacts that symmetry makes equal, in the first shell of its two elements. Two elements are listed if their shortest distance is within 1.25 times the larger of their nearest-neighbour distances. A shell ends at the widest gap in their distances that begins within 1.35 times the shortest. σ² is in Å². The last column is the share of the two atoms' separate motion at 300 K that their moving together removes.

| Pair | Length (Å) | In the primitive cell | σ² at 20 K | σ² at 100 K | σ² at 200 K | σ² at 300 K | σ² at 450 K | σ² at 600 K | Correlation |
| --- | --- | --- | --- | --- | --- | --- | --- | --- | --- |
| P–S | 2.114 | 1 | 0.0023 | 0.0024 | 0.0026 | 0.0030 | 0.0038 | 0.0048 | 84% |
| P–S | 2.114 | 1 | 0.0023 | 0.0024 | 0.0026 | 0.0030 | 0.0038 | 0.0048 | 84% |
| P–S | 2.137 | 1 | 0.0024 | 0.0025 | 0.0027 | 0.0032 | 0.0041 | 0.0052 | 84% |
| P–S | 2.138 | 1 | 0.0024 | 0.0025 | 0.0027 | 0.0032 | 0.0041 | 0.0052 | 83% |
| P–S | 2.187 | 1 | 0.0026 | 0.0026 | 0.0029 | 0.0035 | 0.0046 | 0.0058 | 79% |
| P–S | 2.187 | 1 | 0.0026 | 0.0026 | 0.0029 | 0.0035 | 0.0046 | 0.0058 | 79% |
| S–S | 2.029 | 1 | 0.0019 | 0.0019 | 0.0020 | 0.0022 | 0.0027 | 0.0033 | 92% |
| S–S | 2.032 | 1 | 0.0019 | 0.0019 | 0.0020 | 0.0022 | 0.0027 | 0.0033 | 90% |
| S–S | 2.032 | 1 | 0.0019 | 0.0019 | 0.0020 | 0.0022 | 0.0027 | 0.0033 | 90% |
| S–S | 2.045 | 1 | 0.0019 | 0.0019 | 0.0020 | 0.0022 | 0.0028 | 0.0034 | 90% |
| S–S | 2.046 | 1 | 0.0019 | 0.0019 | 0.0020 | 0.0022 | 0.0028 | 0.0034 | 90% |
| S–S | 2.047 | 1 | 0.0019 | 0.0019 | 0.0020 | 0.0023 | 0.0028 | 0.0035 | 90% |
| S–S | 2.047 | 1 | 0.0019 | 0.0019 | 0.0020 | 0.0023 | 0.0028 | 0.0034 | 90% |
| S–S | 2.047 | 1 | 0.0019 | 0.0019 | 0.0020 | 0.0023 | 0.0028 | 0.0034 | 90% |
| Ti–S | 2.332 | 1 | 0.0025 | 0.0026 | 0.0031 | 0.0039 | 0.0053 | 0.0068 | 80% |
| Ti–S | 2.333 | 1 | 0.0025 | 0.0026 | 0.0031 | 0.0039 | 0.0053 | 0.0068 | 80% |
| Ti–S | 2.334 | 1 | 0.0025 | 0.0026 | 0.0031 | 0.0039 | 0.0053 | 0.0068 | 80% |
| Ti–S | 2.334 | 1 | 0.0025 | 0.0026 | 0.0031 | 0.0039 | 0.0053 | 0.0068 | 80% |
| Ti–S | 2.359 | 1 | 0.0026 | 0.0026 | 0.0031 | 0.0039 | 0.0054 | 0.0069 | 79% |
| Ti–S | 2.359 | 1 | 0.0026 | 0.0026 | 0.0031 | 0.0040 | 0.0054 | 0.0069 | 79% |
| Ti–S | 2.363 | 1 | 0.0026 | 0.0026 | 0.0032 | 0.0040 | 0.0054 | 0.0070 | 78% |
| Ti–S | 2.364 | 1 | 0.0026 | 0.0026 | 0.0032 | 0.0040 | 0.0054 | 0.0070 | 78% |
| Ti–S | 2.440 | 1 | 0.0025 | 0.0026 | 0.0031 | 0.0039 | 0.0052 | 0.0067 | 74% |
| Ti–S | 2.442 | 1 | 0.0025 | 0.0026 | 0.0031 | 0.0039 | 0.0053 | 0.0068 | 74% |
| Ti–S | 2.466 | 1 | 0.0029 | 0.0031 | 0.0039 | 0.0051 | 0.0072 | 0.0093 | 68% |
| Ti–S | 2.467 | 1 | 0.0029 | 0.0031 | 0.0040 | 0.0052 | 0.0072 | 0.0093 | 68% |
| Ti–S | 2.468 | 1 | 0.0028 | 0.0031 | 0.0039 | 0.0051 | 0.0071 | 0.0092 | 64% |
| Ti–S | 2.468 | 1 | 0.0028 | 0.0029 | 0.0037 | 0.0047 | 0.0065 | 0.0084 | 70% |
| Ti–S | 2.469 | 1 | 0.0028 | 0.0031 | 0.0039 | 0.0051 | 0.0072 | 0.0093 | 64% |
| Ti–S | 2.469 | 1 | 0.0028 | 0.0029 | 0.0037 | 0.0047 | 0.0065 | 0.0085 | 70% |
| Ti–S | 2.473 | 1 | 0.0029 | 0.0030 | 0.0038 | 0.0050 | 0.0069 | 0.0090 | 69% |
| Ti–S | 2.475 | 1 | 0.0029 | 0.0031 | 0.0039 | 0.0051 | 0.0070 | 0.0091 | 69% |
| Ti–S | 2.486 | 1 | 0.0029 | 0.0031 | 0.0039 | 0.0051 | 0.0071 | 0.0092 | 70% |
| Ti–S | 2.488 | 1 | 0.0029 | 0.0031 | 0.0039 | 0.0050 | 0.0070 | 0.0091 | 67% |
| Ti–S | 2.489 | 1 | 0.0030 | 0.0031 | 0.0040 | 0.0052 | 0.0072 | 0.0094 | 69% |
| Ti–S | 2.489 | 1 | 0.0029 | 0.0031 | 0.0039 | 0.0051 | 0.0071 | 0.0093 | 69% |
| Ti–S | 2.490 | 1 | 0.0029 | 0.0031 | 0.0039 | 0.0051 | 0.0070 | 0.0091 | 67% |
| Ti–S | 2.490 | 1 | 0.0028 | 0.0031 | 0.0040 | 0.0052 | 0.0073 | 0.0094 | 63% |
| Ti–S | 2.491 | 1 | 0.0029 | 0.0031 | 0.0039 | 0.0051 | 0.0071 | 0.0093 | 71% |
| Ti–S | 2.491 | 1 | 0.0029 | 0.0031 | 0.0040 | 0.0052 | 0.0073 | 0.0095 | 62% |
| Ti–S | 2.492 | 1 | 0.0030 | 0.0031 | 0.0040 | 0.0052 | 0.0073 | 0.0094 | 69% |
| Ti–S | 2.493 | 1 | 0.0030 | 0.0031 | 0.0040 | 0.0052 | 0.0072 | 0.0094 | 70% |
| Ti–S | 2.496 | 1 | 0.0029 | 0.0031 | 0.0039 | 0.0050 | 0.0070 | 0.0090 | 67% |
| Ti–S | 2.497 | 1 | 0.0029 | 0.0031 | 0.0039 | 0.0051 | 0.0071 | 0.0091 | 66% |
| Ti–S | 2.497 | 1 | 0.0029 | 0.0031 | 0.0039 | 0.0050 | 0.0070 | 0.0091 | 67% |
| Ti–S | 2.499 | 1 | 0.0030 | 0.0031 | 0.0040 | 0.0053 | 0.0073 | 0.0095 | 70% |
| Ti–S | 2.499 | 1 | 0.0029 | 0.0031 | 0.0039 | 0.0051 | 0.0071 | 0.0091 | 66% |
| Ti–S | 2.501 | 1 | 0.0030 | 0.0032 | 0.0041 | 0.0053 | 0.0074 | 0.0096 | 70% |
| Ti–S | 2.503 | 1 | 0.0029 | 0.0031 | 0.0040 | 0.0052 | 0.0072 | 0.0094 | 64% |
| Ti–S | 2.506 | 1 | 0.0030 | 0.0031 | 0.0040 | 0.0053 | 0.0073 | 0.0095 | 64% |
| Ti–S | 2.605 | 1 | 0.0030 | 0.0033 | 0.0043 | 0.0057 | 0.0080 | 0.0104 | 62% |
| Ti–S | 2.606 | 1 | 0.0030 | 0.0033 | 0.0043 | 0.0057 | 0.0080 | 0.0104 | 61% |
| Ti–S | 2.614 | 1 | 0.0034 | 0.0037 | 0.0050 | 0.0066 | 0.0094 | 0.0123 | 61% |
| Ti–S | 2.614 | 1 | 0.0034 | 0.0037 | 0.0049 | 0.0066 | 0.0094 | 0.0122 | 61% |
| Ti–S | 2.663 | 1 | 0.0035 | 0.0041 | 0.0059 | 0.0080 | 0.0115 | 0.0151 | 51% |
| Ti–S | 2.664 | 1 | 0.0035 | 0.0041 | 0.0059 | 0.0080 | 0.0115 | 0.0151 | 52% |
| V–S | 2.473 | 1 | 0.0032 | 0.0034 | 0.0045 | 0.0060 | 0.0084 | 0.0109 | 64% |
| V–S | 2.480 | 1 | 0.0028 | 0.0030 | 0.0039 | 0.0051 | 0.0071 | 0.0092 | 62% |
| V–S | 2.481 | 1 | 0.0028 | 0.0030 | 0.0039 | 0.0050 | 0.0070 | 0.0091 | 62% |
| V–S | 2.481 | 1 | 0.0033 | 0.0035 | 0.0047 | 0.0062 | 0.0088 | 0.0115 | 63% |
| V–S | 2.514 | 1 | 0.0031 | 0.0033 | 0.0044 | 0.0058 | 0.0081 | 0.0105 | 69% |
| V–S | 2.517 | 1 | 0.0032 | 0.0034 | 0.0044 | 0.0059 | 0.0082 | 0.0107 | 69% |
| V–S | 2.525 | 1 | 0.0032 | 0.0035 | 0.0046 | 0.0061 | 0.0086 | 0.0112 | 68% |
| V–S | 2.529 | 1 | 0.0033 | 0.0035 | 0.0047 | 0.0062 | 0.0088 | 0.0114 | 67% |
| Nb–S | 2.491 | 1 | 0.0021 | 0.0021 | 0.0026 | 0.0032 | 0.0044 | 0.0057 | 75% |
| Nb–S | 2.491 | 1 | 0.0021 | 0.0022 | 0.0026 | 0.0033 | 0.0045 | 0.0058 | 77% |
| Nb–S | 2.493 | 1 | 0.0021 | 0.0022 | 0.0026 | 0.0033 | 0.0044 | 0.0057 | 75% |
| Nb–S | 2.493 | 1 | 0.0021 | 0.0022 | 0.0026 | 0.0033 | 0.0045 | 0.0058 | 77% |
| Nb–S | 2.498 | 1 | 0.0021 | 0.0022 | 0.0027 | 0.0034 | 0.0047 | 0.0060 | 76% |
| Nb–S | 2.498 | 1 | 0.0021 | 0.0022 | 0.0027 | 0.0034 | 0.0047 | 0.0060 | 76% |
| Nb–S | 2.540 | 1 | 0.0023 | 0.0023 | 0.0029 | 0.0037 | 0.0051 | 0.0066 | 72% |
| Nb–S | 2.541 | 1 | 0.0023 | 0.0023 | 0.0029 | 0.0037 | 0.0051 | 0.0066 | 72% |
| Nb–S | 2.564 | 1 | 0.0025 | 0.0026 | 0.0034 | 0.0044 | 0.0062 | 0.0080 | 69% |
| Nb–S | 2.566 | 1 | 0.0025 | 0.0026 | 0.0034 | 0.0044 | 0.0062 | 0.0081 | 69% |
| Nb–S | 2.573 | 1 | 0.0025 | 0.0026 | 0.0034 | 0.0044 | 0.0062 | 0.0080 | 69% |
| Nb–S | 2.574 | 1 | 0.0025 | 0.0026 | 0.0034 | 0.0044 | 0.0062 | 0.0081 | 69% |
| Nb–S | 2.607 | 1 | 0.0023 | 0.0025 | 0.0032 | 0.0042 | 0.0059 | 0.0076 | 69% |
| Nb–S | 2.607 | 1 | 0.0023 | 0.0025 | 0.0032 | 0.0042 | 0.0059 | 0.0076 | 69% |
| Nb–S | 2.613 | 1 | 0.0026 | 0.0027 | 0.0036 | 0.0047 | 0.0066 | 0.0086 | 69% |
| Nb–S | 2.614 | 1 | 0.0026 | 0.0027 | 0.0036 | 0.0047 | 0.0066 | 0.0086 | 69% |
| Ta–S | 2.477 | 1 | 0.0020 | 0.0021 | 0.0026 | 0.0034 | 0.0047 | 0.0061 | 74% |
| Ta–S | 2.480 | 1 | 0.0020 | 0.0021 | 0.0026 | 0.0034 | 0.0047 | 0.0061 | 74% |
| Ta–S | 2.483 | 1 | 0.0020 | 0.0021 | 0.0026 | 0.0033 | 0.0046 | 0.0059 | 74% |
| Ta–S | 2.486 | 1 | 0.0020 | 0.0021 | 0.0026 | 0.0034 | 0.0046 | 0.0060 | 75% |
| Ta–S | 2.506 | 1 | 0.0021 | 0.0023 | 0.0029 | 0.0038 | 0.0053 | 0.0069 | 73% |
| Ta–S | 2.510 | 1 | 0.0022 | 0.0023 | 0.0029 | 0.0039 | 0.0054 | 0.0070 | 73% |
| Ta–S | 2.513 | 1 | 0.0022 | 0.0023 | 0.0030 | 0.0039 | 0.0055 | 0.0071 | 72% |
| Ta–S | 2.513 | 1 | 0.0022 | 0.0023 | 0.0029 | 0.0039 | 0.0054 | 0.0070 | 74% |
| Ta–S | 2.516 | 1 | 0.0022 | 0.0023 | 0.0030 | 0.0039 | 0.0054 | 0.0071 | 73% |
| Ta–S | 2.517 | 1 | 0.0022 | 0.0023 | 0.0030 | 0.0040 | 0.0056 | 0.0072 | 72% |
| Ta–S | 2.523 | 1 | 0.0022 | 0.0023 | 0.0030 | 0.0040 | 0.0056 | 0.0073 | 73% |
| Ta–S | 2.525 | 1 | 0.0022 | 0.0024 | 0.0031 | 0.0040 | 0.0057 | 0.0074 | 72% |
| Ta–S | 2.580 | 1 | 0.0020 | 0.0022 | 0.0029 | 0.0038 | 0.0053 | 0.0069 | 72% |
| Ta–S | 2.589 | 1 | 0.0021 | 0.0023 | 0.0030 | 0.0039 | 0.0055 | 0.0072 | 71% |
| Ta–S | 2.600 | 1 | 0.0024 | 0.0026 | 0.0035 | 0.0047 | 0.0066 | 0.0086 | 69% |
| Ta–S | 2.604 | 1 | 0.0024 | 0.0026 | 0.0035 | 0.0047 | 0.0067 | 0.0087 | 68% |
| Ti–Cl | 2.353 | 1 | 0.0026 | 0.0027 | 0.0033 | 0.0042 | 0.0058 | 0.0075 | 76% |
| Ti–Cl | 2.353 | 1 | 0.0026 | 0.0027 | 0.0033 | 0.0042 | 0.0058 | 0.0075 | 76% |
| Ti–Cl | 2.358 | 1 | 0.0027 | 0.0027 | 0.0034 | 0.0043 | 0.0059 | 0.0077 | 76% |
| Ti–Cl | 2.358 | 1 | 0.0027 | 0.0027 | 0.0034 | 0.0043 | 0.0059 | 0.0077 | 76% |
| Ti–Cl | 2.466 | 1 | 0.0032 | 0.0034 | 0.0045 | 0.0060 | 0.0085 | 0.0111 | 68% |
| Ti–Cl | 2.468 | 1 | 0.0032 | 0.0034 | 0.0045 | 0.0061 | 0.0086 | 0.0112 | 67% |
| Ti–Cl | 2.476 | 1 | 0.0032 | 0.0035 | 0.0047 | 0.0062 | 0.0088 | 0.0115 | 66% |
| Ti–Cl | 2.477 | 1 | 0.0032 | 0.0035 | 0.0047 | 0.0063 | 0.0089 | 0.0116 | 66% |
| Ti–Cl | 2.566 | 1 | 0.0035 | 0.0039 | 0.0055 | 0.0074 | 0.0106 | 0.0139 | 59% |
| Ti–Cl | 2.566 | 1 | 0.0035 | 0.0039 | 0.0054 | 0.0073 | 0.0105 | 0.0137 | 60% |
| Ti–Cl | 2.567 | 1 | 0.0035 | 0.0039 | 0.0055 | 0.0074 | 0.0106 | 0.0139 | 59% |
| Ti–Cl | 2.567 | 1 | 0.0035 | 0.0039 | 0.0054 | 0.0074 | 0.0105 | 0.0138 | 59% |
| Ti–Cl | 2.654 | 1 | 0.0041 | 0.0047 | 0.0070 | 0.0097 | 0.0140 | 0.0185 | 47% |
| Ti–Cl | 2.665 | 1 | 0.0042 | 0.0049 | 0.0073 | 0.0102 | 0.0148 | 0.0195 | 45% |
| V–Cl | 2.459 | 1 | 0.0031 | 0.0033 | 0.0044 | 0.0058 | 0.0082 | 0.0106 | 69% |
| V–Cl | 2.466 | 1 | 0.0031 | 0.0034 | 0.0045 | 0.0060 | 0.0085 | 0.0111 | 69% |
| V–Cl | 2.471 | 1 | 0.0032 | 0.0034 | 0.0046 | 0.0061 | 0.0087 | 0.0113 | 68% |
| V–Cl | 2.479 | 1 | 0.0032 | 0.0035 | 0.0047 | 0.0064 | 0.0090 | 0.0118 | 68% |
| Nb–Nb | 3.099 | 1 | 0.0019 | 0.0023 | 0.0036 | 0.0050 | 0.0073 | 0.0096 | 52% |

Where a shell is narrow, a measurement sees its thermal σ² and the static variance of its lengths added together. By kind, and split at any gap of over 0.2 Å, these are:

| Pair | Contacts in the primitive cell | Mean length (Å) | Static variance (Å²) | Thermal σ² at 20 K (Å²) | At 300 K | Range of lengths (Å) | Range of σ² at 300 K |
| --- | --- | --- | --- | --- | --- | --- | --- |
| P–S | 6 | 2.146 | 0.0009 | 0.0025 | 0.0032 | 2.114 to 2.187 | 0.0030 to 0.0035 |
| S–S | 8 | 2.041 | 0.0001 | 0.0019 | 0.0022 | 2.029 to 2.047 | 0.0022 to 0.0023 |
| Ti–S | 42 | 2.478 | 0.0068 | 0.0029 | 0.0051 | 2.332 to 2.664 | 0.0039 to 0.0080 |
| V–S | 8 | 2.500 | 0.0005 | 0.0031 | 0.0058 | 2.473 to 2.529 | 0.0050 to 0.0062 |
| Nb–S | 16 | 2.548 | 0.0022 | 0.0023 | 0.0039 | 2.491 to 2.614 | 0.0032 to 0.0047 |
| Ta–S | 16 | 2.526 | 0.0017 | 0.0021 | 0.0039 | 2.477 to 2.604 | 0.0033 to 0.0047 |
| Ti–Cl | 14 | 2.492 | 0.0110 | 0.0033 | 0.0065 | 2.353 to 2.665 | 0.0042 to 0.0102 |
| V–Cl | 4 | 2.469 | 0.0001 | 0.0032 | 0.0061 | 2.459 to 2.479 | 0.0058 to 0.0064 |
| Nb–Nb | 1 | 3.099 | 0.0000 | 0.0019 | 0.0050 | 3.099 to 3.099 | 0.0050 to 0.0050 |

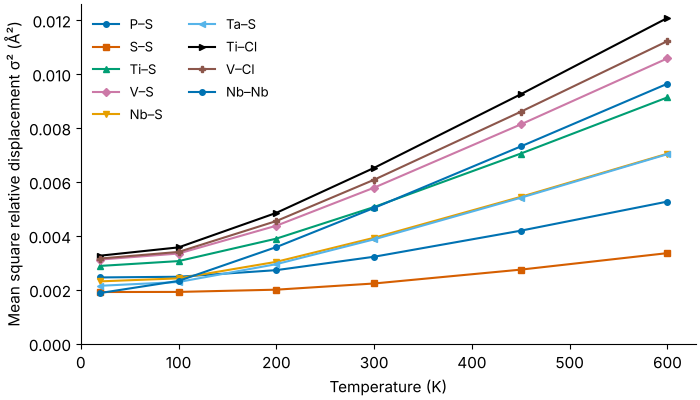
The mean σ² of each kind of near contact in ordering F2-1. A stiff bond has a small value that rises slowly.

#### Pair distribution

Every pair within 13.5 Å adds a Gaussian of variance σ² at its distance. With ρᵢⱼ(r) the pairs of two elements per Å and per atom, each counted from both of its atoms, ρ the atoms per Å³ and w an element's weight, G(r) = Σ wᵢ·wⱼ·ρᵢⱼ(r)/(⟨w⟩²·r) − 4πr·ρ. Here ρ = 1/19.645. For X-rays w is taken as the atomic number, and for neutrons it is the natural element's scattering length in pymatgen's table. That length is negative for Ti and V, whose pairs with the other elements give negative peaks. At 300 K, in 1/Å²:

| r (Å) | X-rays | neutrons |
| --- | --- | --- |
| 1.20 | −0.77 | −0.77 |
| 1.30 | −0.83 | −0.83 |
| 1.40 | −0.90 | −0.90 |
| 1.50 | −0.96 | −0.96 |
| 1.60 | −1.02 | −1.02 |
| 1.70 | −1.09 | −1.09 |
| 1.80 | −1.15 | −1.15 |
| 1.90 | −1.21 | −1.20 |
| 2.00 | −0.73 | −0.55 |
| 2.10 | −0.71 | −0.18 |
| 2.20 | −1.09 | −0.95 |
| 2.30 | −0.51 | −3.05 |
| 2.40 | 2.08 | −4.11 |
| 2.50 | 6.80 | −1.33 |
| 2.60 | 3.08 | −1.00 |
| 2.70 | −0.74 | −2.00 |
| 2.80 | −1.65 | −1.76 |
| 2.90 | −1.61 | −0.96 |
| 3.00 | −1.14 | 0.20 |
| 3.10 | −0.60 | 1.19 |
| 3.20 | 0.06 | 2.77 |
| 3.30 | 1.17 | 4.83 |
| 3.40 | 1.84 | 5.81 |
| 3.50 | 0.95 | 5.10 |
| 3.60 | −0.41 | 2.72 |
| 3.70 | −0.74 | 0.55 |
| 3.80 | −0.61 | −0.57 |
| 3.90 | −0.51 | −1.01 |
| 4.00 | −0.03 | −1.20 |
| 4.10 | −0.19 | −1.77 |
| 4.20 | −0.54 | −2.35 |
| 4.30 | −0.15 | −2.40 |
| 4.40 | −0.39 | −2.23 |
| 4.50 | −0.60 | −1.44 |
| 4.60 | −0.43 | −0.49 |
| 4.70 | −0.24 | 0.19 |
| 4.80 | −0.04 | 1.11 |
| 4.90 | −0.39 | 1.19 |
| 5.00 | −1.06 | −0.10 |
| 5.10 | −1.28 | −1.50 |
| 5.20 | −0.91 | −1.96 |
| 5.30 | −0.31 | −2.06 |
| 5.40 | 0.43 | −2.04 |
| 5.50 | 0.84 | −1.20 |
| 5.60 | 1.01 | −0.10 |
| 5.70 | 0.95 | 1.09 |
| 5.80 | 0.69 | 2.55 |
| 5.90 | 0.42 | 3.01 |
| 6.00 | 0.13 | 2.09 |
| 6.10 | −0.18 | 0.91 |
| 6.20 | −0.02 | 0.25 |
| 6.30 | 0.54 | 0.09 |
| 6.40 | 0.54 | 0.36 |
| 6.50 | 0.03 | 0.62 |
| 6.60 | −0.03 | 1.02 |
| 6.70 | 0.30 | 1.45 |
| 6.80 | 0.16 | 0.98 |
| 6.90 | −0.45 | −0.49 |
| 7.00 | −0.53 | −1.45 |
| 7.10 | 0.14 | −1.37 |
| 7.20 | 0.82 | −1.15 |
| 7.30 | 0.43 | −1.30 |
| 7.40 | −0.56 | −1.14 |
| 7.50 | −0.95 | −0.08 |
| 7.60 | −0.78 | 0.74 |
| 7.70 | −0.85 | 0.42 |
| 7.80 | −1.26 | −0.42 |
| 7.90 | −1.54 | −0.99 |
| 8.00 | −1.45 | −1.17 |

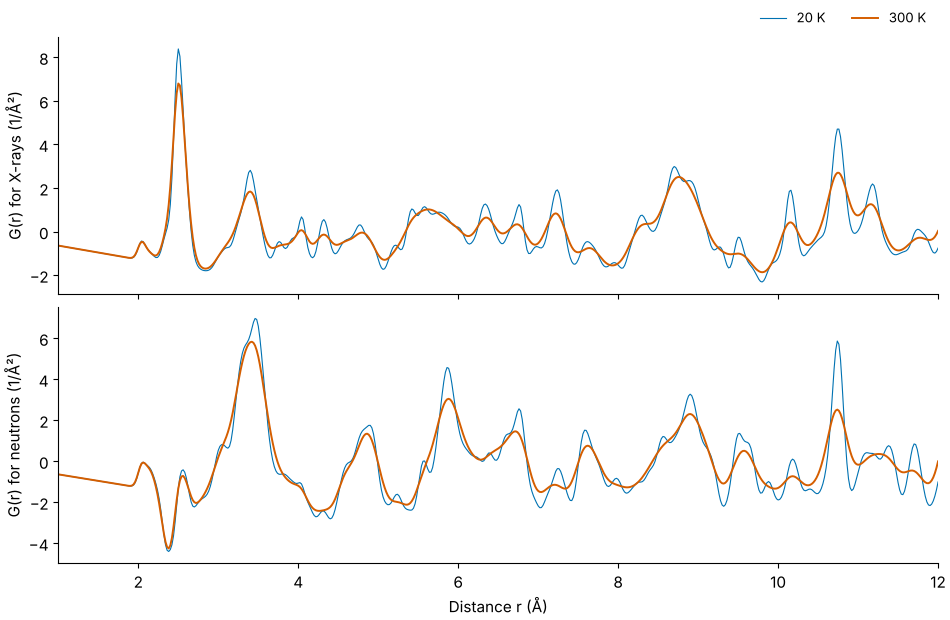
The reduced pair distribution function of ordering F2-1 at 20 and 300 K, weighted for X-rays and for neutrons. The peaks' widths come from harmonic vibration alone, with no instrument's blur.

#### Kinetic energies and isotopes

An atom's kinetic energy K is half of its share of every mode's energy, and its mean force constant is its mass times its mean square angular frequency. K exceeds the classical 3kT/2 by an amount that, when hot, goes as the force constant over the mass, so among one element's sites the stiffest draws the heavy isotopes most. Modes too soft to count elsewhere are given their classical energy here. For a nominal isotope one unit heavier than the element's mean mass m, whether or not it has one, ln β = (K/kT − 3/2)/(m + 1), to first order in the mass. For the first site below at 300 K that is (47.183/25.852 − 1.5)/(30.97 + 1) = 10.17×10⁻³. Between two phases at equilibrium the difference of their 1000 ln β is the vibrational part of the fractionation, per thousand. In the heaviest elements the nucleus's size matters more.

| Element | Atoms | Nearest neighbour (Å) | K at 20 K (meV) | K at 300 K | K at 600 K | Force constant (N/m) | 1000 ln β at 300 K | At 600 K |
| --- | --- | --- | --- | --- | --- | --- | --- | --- |
| P | 1 | 2.114 | 29.429 | 47.183 | 81.962 | 220 | 10.17 | 2.67 |
| P | 1 | 2.114 | 29.441 | 47.184 | 81.962 | 220 | 10.17 | 2.67 |
| S | 1 | 2.045 | 25.010 | 45.315 | 80.996 | 178 | 7.65 | 2.01 |
| S | 1 | 2.047 | 24.101 | 44.985 | 80.825 | 169 | 7.26 | 1.91 |
| S | 1 | 2.468 | 27.907 | 45.623 | 81.084 | 181 | 8.01 | 2.06 |
| S | 1 | 2.480 | 26.903 | 45.176 | 80.849 | 169 | 7.49 | 1.93 |
| S | 1 | 2.045 | 25.233 | 45.392 | 81.037 | 180 | 7.74 | 2.04 |
| S | 1 | 2.047 | 24.273 | 45.007 | 80.834 | 170 | 7.29 | 1.92 |
| S | 1 | 2.359 | 25.142 | 44.604 | 80.556 | 154 | 6.82 | 1.76 |
| S | 1 | 2.137 | 24.459 | 44.473 | 80.499 | 151 | 6.66 | 1.72 |
| S | 1 | 2.046 | 24.950 | 45.279 | 80.976 | 177 | 7.61 | 2.00 |
| S | 1 | 2.032 | 25.260 | 45.463 | 81.082 | 183 | 7.82 | 2.06 |
| S | 1 | 2.469 | 27.889 | 45.612 | 81.078 | 181 | 8.00 | 2.06 |
| S | 1 | 2.187 | 27.708 | 45.775 | 81.178 | 186 | 8.19 | 2.12 |
| S | 1 | 2.046 | 25.425 | 45.458 | 81.071 | 182 | 7.82 | 2.06 |
| S | 1 | 2.032 | 25.090 | 45.344 | 81.016 | 179 | 7.68 | 2.02 |
| S | 1 | 2.334 | 23.852 | 44.207 | 80.355 | 144 | 6.35 | 1.64 |
| S | 1 | 2.114 | 23.687 | 44.259 | 80.396 | 146 | 6.41 | 1.66 |
| S | 1 | 2.047 | 24.932 | 45.264 | 80.967 | 177 | 7.59 | 2.00 |
| S | 1 | 2.029 | 26.680 | 46.120 | 81.425 | 200 | 8.59 | 2.26 |
| S | 1 | 2.486 | 28.442 | 45.863 | 81.211 | 188 | 8.29 | 2.14 |
| S | 1 | 2.481 | 29.362 | 46.331 | 81.460 | 201 | 8.84 | 2.28 |
| S | 1 | 2.047 | 25.529 | 45.490 | 81.086 | 183 | 7.85 | 2.06 |
| S | 1 | 2.029 | 27.054 | 46.222 | 81.474 | 203 | 8.71 | 2.29 |
| S | 1 | 2.363 | 24.987 | 44.515 | 80.508 | 152 | 6.71 | 1.73 |
| S | 1 | 2.114 | 23.675 | 44.251 | 80.391 | 146 | 6.40 | 1.66 |
| S | 1 | 2.047 | 25.001 | 45.305 | 80.989 | 178 | 7.64 | 2.01 |
| S | 1 | 2.032 | 25.216 | 45.443 | 81.071 | 182 | 7.80 | 2.06 |
| S | 1 | 2.483 | 28.457 | 45.873 | 81.216 | 188 | 8.30 | 2.14 |
| S | 1 | 2.187 | 27.718 | 45.780 | 81.180 | 186 | 8.19 | 2.12 |
| S | 1 | 2.047 | 25.327 | 45.421 | 81.050 | 181 | 7.77 | 2.04 |
| S | 1 | 2.032 | 25.041 | 45.325 | 81.006 | 179 | 7.66 | 2.02 |
| S | 1 | 2.332 | 23.780 | 44.182 | 80.342 | 143 | 6.32 | 1.63 |
| S | 1 | 2.138 | 24.452 | 44.466 | 80.495 | 151 | 6.66 | 1.72 |
| Cl | 1 | 2.567 | 18.389 | 41.829 | 79.104 | 87 | 3.24 | 0.82 |
| Cl | 1 | 2.353 | 18.606 | 42.129 | 79.265 | 97 | 3.56 | 0.91 |
| Cl | 1 | 2.468 | 17.874 | 41.743 | 79.062 | 85 | 3.15 | 0.80 |
| Cl | 1 | 2.353 | 18.421 | 42.066 | 79.233 | 95 | 3.49 | 0.89 |
| Cl | 1 | 2.566 | 18.501 | 41.863 | 79.121 | 88 | 3.27 | 0.83 |
| Cl | 1 | 2.358 | 18.565 | 42.109 | 79.254 | 96 | 3.54 | 0.90 |
| Cl | 1 | 2.466 | 17.910 | 41.757 | 79.069 | 85 | 3.16 | 0.80 |
| Cl | 1 | 2.358 | 18.756 | 42.175 | 79.289 | 98 | 3.61 | 0.92 |
| Ti | 1 | 2.489 | 22.548 | 43.765 | 80.122 | 197 | 3.95 | 1.02 |
| Ti | 1 | 2.334 | 22.134 | 43.704 | 80.096 | 195 | 3.90 | 1.01 |
| Ti | 1 | 2.442 | 24.809 | 44.663 | 80.594 | 233 | 4.66 | 1.20 |
| Ti | 1 | 2.334 | 22.133 | 43.702 | 80.095 | 195 | 3.90 | 1.00 |
| Ti | 1 | 2.486 | 22.586 | 43.781 | 80.131 | 197 | 3.96 | 1.02 |
| Ti | 1 | 2.440 | 24.807 | 44.663 | 80.594 | 233 | 4.66 | 1.20 |
| Ti | 1 | 2.333 | 22.244 | 43.736 | 80.112 | 196 | 3.92 | 1.01 |
| Ti | 1 | 2.332 | 22.246 | 43.737 | 80.112 | 196 | 3.93 | 1.01 |
| V | 1 | 2.471 | 19.422 | 42.415 | 79.412 | 151 | 2.71 | 0.69 |
| V | 1 | 2.459 | 19.721 | 42.542 | 79.479 | 156 | 2.80 | 0.72 |
| Nb | 1 | 2.491 | 20.747 | 43.215 | 79.839 | 340 | 1.83 | 0.47 |
| Nb | 1 | 2.491 | 20.748 | 43.216 | 79.839 | 340 | 1.83 | 0.47 |
| Ta | 1 | 2.477 | 13.387 | 40.865 | 78.621 | 308 | 0.44 | 0.11 |
| Ta | 1 | 2.483 | 13.496 | 40.902 | 78.640 | 313 | 0.45 | 0.12 |

### Ordering F2-7

The phonons are the learned potential's, from a supercell of 2184 atoms and a mesh of 8×6×6 wave vectors. Distances are those of its static structure, with no thermal expansion.

#### Near contacts

Each row is a set of contacts that symmetry makes equal, in the first shell of its two elements. Two elements are listed if their shortest distance is within 1.25 times the larger of their nearest-neighbour distances. A shell ends at the widest gap in their distances that begins within 1.35 times the shortest. σ² is in Å². The last column is the share of the two atoms' separate motion at 300 K that their moving together removes.

| Pair | Length (Å) | In the primitive cell | σ² at 20 K | σ² at 100 K | σ² at 200 K | σ² at 300 K | σ² at 450 K | σ² at 600 K | Correlation |
| --- | --- | --- | --- | --- | --- | --- | --- | --- | --- |
| P–S | 2.114 | 1 | 0.0023 | 0.0023 | 0.0025 | 0.0030 | 0.0038 | 0.0048 | 85% |
| P–S | 2.121 | 1 | 0.0024 | 0.0024 | 0.0026 | 0.0030 | 0.0039 | 0.0049 | 84% |
| P–S | 2.130 | 1 | 0.0024 | 0.0024 | 0.0026 | 0.0031 | 0.0040 | 0.0050 | 84% |
| P–S | 2.135 | 1 | 0.0024 | 0.0024 | 0.0027 | 0.0032 | 0.0041 | 0.0051 | 84% |
| P–S | 2.189 | 1 | 0.0026 | 0.0026 | 0.0030 | 0.0035 | 0.0047 | 0.0059 | 79% |
| P–S | 2.205 | 1 | 0.0027 | 0.0027 | 0.0031 | 0.0037 | 0.0049 | 0.0062 | 78% |
| S–S | 2.032 | 1 | 0.0019 | 0.0019 | 0.0020 | 0.0022 | 0.0027 | 0.0033 | 90% |
| S–S | 2.032 | 1 | 0.0019 | 0.0019 | 0.0020 | 0.0022 | 0.0027 | 0.0033 | 91% |
| S–S | 2.038 | 1 | 0.0019 | 0.0019 | 0.0020 | 0.0022 | 0.0027 | 0.0033 | 91% |
| S–S | 2.039 | 1 | 0.0019 | 0.0019 | 0.0020 | 0.0022 | 0.0027 | 0.0033 | 90% |
| S–S | 2.044 | 1 | 0.0019 | 0.0019 | 0.0020 | 0.0022 | 0.0028 | 0.0034 | 90% |
| S–S | 2.047 | 1 | 0.0019 | 0.0019 | 0.0020 | 0.0023 | 0.0028 | 0.0034 | 90% |
| S–S | 2.047 | 1 | 0.0019 | 0.0019 | 0.0020 | 0.0023 | 0.0028 | 0.0034 | 90% |
| S–S | 2.054 | 1 | 0.0020 | 0.0020 | 0.0021 | 0.0023 | 0.0029 | 0.0036 | 90% |
| Ti–S | 2.333 | 1 | 0.0025 | 0.0026 | 0.0031 | 0.0039 | 0.0053 | 0.0068 | 80% |
| Ti–S | 2.334 | 1 | 0.0025 | 0.0026 | 0.0031 | 0.0038 | 0.0052 | 0.0067 | 80% |
| Ti–S | 2.334 | 1 | 0.0025 | 0.0026 | 0.0031 | 0.0038 | 0.0052 | 0.0067 | 80% |
| Ti–S | 2.336 | 1 | 0.0026 | 0.0026 | 0.0031 | 0.0039 | 0.0053 | 0.0068 | 79% |
| Ti–S | 2.336 | 1 | 0.0025 | 0.0026 | 0.0031 | 0.0039 | 0.0054 | 0.0069 | 79% |
| Ti–S | 2.337 | 1 | 0.0025 | 0.0026 | 0.0031 | 0.0039 | 0.0054 | 0.0069 | 79% |
| Ti–S | 2.361 | 1 | 0.0025 | 0.0026 | 0.0031 | 0.0039 | 0.0053 | 0.0068 | 79% |
| Ti–S | 2.364 | 1 | 0.0025 | 0.0026 | 0.0031 | 0.0039 | 0.0053 | 0.0069 | 78% |
| Ti–S | 2.434 | 1 | 0.0025 | 0.0026 | 0.0031 | 0.0039 | 0.0053 | 0.0068 | 74% |
| Ti–S | 2.463 | 1 | 0.0028 | 0.0029 | 0.0037 | 0.0047 | 0.0065 | 0.0085 | 70% |
| Ti–S | 2.463 | 1 | 0.0027 | 0.0028 | 0.0034 | 0.0043 | 0.0060 | 0.0077 | 69% |
| Ti–S | 2.468 | 1 | 0.0027 | 0.0028 | 0.0034 | 0.0044 | 0.0060 | 0.0078 | 69% |
| Ti–S | 2.469 | 1 | 0.0029 | 0.0031 | 0.0040 | 0.0053 | 0.0074 | 0.0096 | 63% |
| Ti–S | 2.471 | 1 | 0.0029 | 0.0030 | 0.0038 | 0.0050 | 0.0069 | 0.0089 | 70% |
| Ti–S | 2.477 | 1 | 0.0029 | 0.0031 | 0.0039 | 0.0051 | 0.0070 | 0.0091 | 70% |
| Ti–S | 2.477 | 1 | 0.0029 | 0.0031 | 0.0041 | 0.0054 | 0.0075 | 0.0097 | 62% |
| Ti–S | 2.477 | 1 | 0.0029 | 0.0031 | 0.0039 | 0.0050 | 0.0070 | 0.0091 | 69% |
| Ti–S | 2.478 | 1 | 0.0029 | 0.0031 | 0.0040 | 0.0052 | 0.0073 | 0.0094 | 64% |
| Ti–S | 2.478 | 1 | 0.0029 | 0.0031 | 0.0039 | 0.0051 | 0.0071 | 0.0092 | 68% |
| Ti–S | 2.482 | 1 | 0.0028 | 0.0029 | 0.0037 | 0.0047 | 0.0065 | 0.0084 | 68% |
| Ti–S | 2.483 | 1 | 0.0029 | 0.0031 | 0.0039 | 0.0051 | 0.0071 | 0.0093 | 70% |
| Ti–S | 2.484 | 1 | 0.0030 | 0.0031 | 0.0040 | 0.0052 | 0.0073 | 0.0094 | 67% |
| Ti–S | 2.485 | 1 | 0.0029 | 0.0030 | 0.0038 | 0.0050 | 0.0069 | 0.0089 | 71% |
| Ti–S | 2.485 | 1 | 0.0029 | 0.0030 | 0.0038 | 0.0050 | 0.0069 | 0.0089 | 71% |
| Ti–S | 2.486 | 1 | 0.0029 | 0.0030 | 0.0038 | 0.0049 | 0.0068 | 0.0089 | 68% |
| Ti–S | 2.486 | 1 | 0.0030 | 0.0032 | 0.0040 | 0.0053 | 0.0074 | 0.0096 | 66% |
| Ti–S | 2.488 | 1 | 0.0030 | 0.0032 | 0.0041 | 0.0053 | 0.0075 | 0.0097 | 66% |
| Ti–S | 2.489 | 1 | 0.0030 | 0.0032 | 0.0041 | 0.0054 | 0.0075 | 0.0098 | 67% |
| Ti–S | 2.489 | 1 | 0.0029 | 0.0031 | 0.0039 | 0.0051 | 0.0071 | 0.0092 | 69% |
| Ti–S | 2.489 | 1 | 0.0029 | 0.0031 | 0.0039 | 0.0051 | 0.0071 | 0.0092 | 69% |
| Ti–S | 2.491 | 1 | 0.0028 | 0.0029 | 0.0036 | 0.0047 | 0.0065 | 0.0083 | 69% |
| Ti–S | 2.494 | 1 | 0.0030 | 0.0031 | 0.0040 | 0.0053 | 0.0074 | 0.0096 | 68% |
| Ti–S | 2.495 | 1 | 0.0029 | 0.0031 | 0.0039 | 0.0051 | 0.0071 | 0.0092 | 65% |
| Ti–S | 2.499 | 1 | 0.0029 | 0.0031 | 0.0039 | 0.0051 | 0.0071 | 0.0092 | 65% |
| Ti–S | 2.507 | 1 | 0.0029 | 0.0032 | 0.0041 | 0.0054 | 0.0076 | 0.0098 | 61% |
| Ti–S | 2.513 | 1 | 0.0030 | 0.0032 | 0.0041 | 0.0053 | 0.0074 | 0.0096 | 63% |
| Ti–S | 2.592 | 1 | 0.0030 | 0.0032 | 0.0042 | 0.0056 | 0.0078 | 0.0102 | 62% |
| Ti–S | 2.599 | 1 | 0.0030 | 0.0033 | 0.0043 | 0.0056 | 0.0079 | 0.0102 | 62% |
| Ti–S | 2.611 | 1 | 0.0034 | 0.0037 | 0.0049 | 0.0066 | 0.0093 | 0.0122 | 61% |
| Ti–S | 2.654 | 1 | 0.0038 | 0.0043 | 0.0060 | 0.0082 | 0.0117 | 0.0153 | 54% |
| Ti–S | 2.674 | 1 | 0.0035 | 0.0042 | 0.0062 | 0.0084 | 0.0121 | 0.0159 | 50% |
| Ti–S | 2.686 | 1 | 0.0036 | 0.0044 | 0.0064 | 0.0089 | 0.0128 | 0.0167 | 48% |
| V–S | 2.470 | 1 | 0.0028 | 0.0030 | 0.0038 | 0.0049 | 0.0069 | 0.0089 | 64% |
| V–S | 2.475 | 1 | 0.0032 | 0.0034 | 0.0045 | 0.0060 | 0.0085 | 0.0110 | 64% |
| V–S | 2.483 | 1 | 0.0028 | 0.0030 | 0.0039 | 0.0051 | 0.0070 | 0.0091 | 63% |
| V–S | 2.484 | 1 | 0.0032 | 0.0035 | 0.0046 | 0.0061 | 0.0086 | 0.0112 | 64% |
| V–S | 2.514 | 1 | 0.0031 | 0.0033 | 0.0044 | 0.0058 | 0.0081 | 0.0105 | 69% |
| V–S | 2.527 | 1 | 0.0032 | 0.0035 | 0.0046 | 0.0061 | 0.0086 | 0.0112 | 68% |
| V–S | 2.528 | 1 | 0.0032 | 0.0035 | 0.0046 | 0.0061 | 0.0086 | 0.0112 | 69% |
| V–S | 2.551 | 1 | 0.0034 | 0.0037 | 0.0049 | 0.0066 | 0.0093 | 0.0122 | 66% |
| Nb–S | 2.476 | 1 | 0.0021 | 0.0022 | 0.0026 | 0.0033 | 0.0044 | 0.0057 | 75% |
| Nb–S | 2.493 | 1 | 0.0021 | 0.0022 | 0.0026 | 0.0033 | 0.0046 | 0.0059 | 76% |
| Nb–S | 2.496 | 1 | 0.0022 | 0.0022 | 0.0027 | 0.0034 | 0.0047 | 0.0061 | 76% |
| Nb–S | 2.499 | 1 | 0.0022 | 0.0022 | 0.0027 | 0.0034 | 0.0047 | 0.0061 | 77% |
| Nb–S | 2.500 | 1 | 0.0022 | 0.0023 | 0.0029 | 0.0037 | 0.0051 | 0.0066 | 73% |
| Nb–S | 2.506 | 1 | 0.0022 | 0.0023 | 0.0028 | 0.0036 | 0.0049 | 0.0063 | 76% |
| Nb–S | 2.537 | 1 | 0.0023 | 0.0024 | 0.0029 | 0.0037 | 0.0052 | 0.0067 | 74% |
| Nb–S | 2.538 | 1 | 0.0023 | 0.0024 | 0.0029 | 0.0037 | 0.0051 | 0.0066 | 72% |
| Nb–S | 2.567 | 1 | 0.0025 | 0.0027 | 0.0034 | 0.0045 | 0.0064 | 0.0083 | 68% |
| Nb–S | 2.575 | 1 | 0.0025 | 0.0027 | 0.0035 | 0.0046 | 0.0064 | 0.0083 | 68% |
| Nb–S | 2.575 | 1 | 0.0025 | 0.0027 | 0.0035 | 0.0046 | 0.0065 | 0.0085 | 70% |
| Nb–S | 2.577 | 1 | 0.0025 | 0.0027 | 0.0035 | 0.0046 | 0.0065 | 0.0084 | 70% |
| Nb–S | 2.594 | 1 | 0.0023 | 0.0025 | 0.0032 | 0.0041 | 0.0057 | 0.0075 | 69% |
| Nb–S | 2.596 | 1 | 0.0023 | 0.0025 | 0.0032 | 0.0041 | 0.0057 | 0.0074 | 70% |
| Nb–S | 2.614 | 1 | 0.0026 | 0.0028 | 0.0036 | 0.0047 | 0.0066 | 0.0086 | 69% |
| Nb–S | 2.618 | 1 | 0.0026 | 0.0028 | 0.0036 | 0.0047 | 0.0067 | 0.0087 | 69% |
| Ta–S | 2.463 | 1 | 0.0019 | 0.0020 | 0.0024 | 0.0030 | 0.0042 | 0.0054 | 79% |
| Ta–S | 2.479 | 1 | 0.0020 | 0.0021 | 0.0026 | 0.0034 | 0.0047 | 0.0061 | 74% |
| Ta–S | 2.494 | 1 | 0.0020 | 0.0021 | 0.0026 | 0.0034 | 0.0047 | 0.0061 | 74% |
| Ta–S | 2.500 | 1 | 0.0021 | 0.0022 | 0.0027 | 0.0036 | 0.0049 | 0.0064 | 75% |
| Ta–S | 2.508 | 1 | 0.0021 | 0.0022 | 0.0028 | 0.0036 | 0.0050 | 0.0065 | 75% |
| Ta–S | 2.512 | 1 | 0.0022 | 0.0024 | 0.0031 | 0.0041 | 0.0057 | 0.0075 | 73% |
| Ta–S | 2.512 | 1 | 0.0022 | 0.0023 | 0.0030 | 0.0039 | 0.0055 | 0.0072 | 74% |
| Ta–S | 2.513 | 1 | 0.0022 | 0.0023 | 0.0030 | 0.0039 | 0.0054 | 0.0071 | 73% |
| Ta–S | 2.517 | 1 | 0.0022 | 0.0023 | 0.0030 | 0.0039 | 0.0055 | 0.0072 | 72% |
| Ta–S | 2.519 | 1 | 0.0022 | 0.0023 | 0.0030 | 0.0040 | 0.0056 | 0.0072 | 73% |
| Ta–S | 2.521 | 1 | 0.0022 | 0.0024 | 0.0031 | 0.0041 | 0.0058 | 0.0075 | 69% |
| Ta–S | 2.529 | 1 | 0.0022 | 0.0024 | 0.0031 | 0.0041 | 0.0058 | 0.0075 | 72% |
| Ta–S | 2.584 | 1 | 0.0020 | 0.0022 | 0.0029 | 0.0038 | 0.0054 | 0.0070 | 71% |
| Ta–S | 2.589 | 1 | 0.0023 | 0.0025 | 0.0032 | 0.0043 | 0.0060 | 0.0078 | 71% |
| Ta–S | 2.591 | 1 | 0.0024 | 0.0026 | 0.0034 | 0.0045 | 0.0064 | 0.0084 | 70% |
| Ta–S | 2.596 | 1 | 0.0021 | 0.0023 | 0.0030 | 0.0040 | 0.0056 | 0.0073 | 71% |
| Ti–Cl | 2.349 | 1 | 0.0026 | 0.0027 | 0.0032 | 0.0041 | 0.0057 | 0.0073 | 77% |
| Ti–Cl | 2.363 | 1 | 0.0027 | 0.0028 | 0.0034 | 0.0044 | 0.0060 | 0.0078 | 76% |
| Ti–Cl | 2.374 | 1 | 0.0028 | 0.0029 | 0.0035 | 0.0046 | 0.0063 | 0.0082 | 74% |
| Ti–Cl | 2.379 | 1 | 0.0028 | 0.0029 | 0.0036 | 0.0046 | 0.0064 | 0.0083 | 74% |
| Ti–Cl | 2.464 | 1 | 0.0031 | 0.0034 | 0.0044 | 0.0059 | 0.0083 | 0.0109 | 68% |
| Ti–Cl | 2.472 | 1 | 0.0032 | 0.0035 | 0.0046 | 0.0062 | 0.0087 | 0.0114 | 67% |
| Ti–Cl | 2.487 | 1 | 0.0033 | 0.0036 | 0.0049 | 0.0065 | 0.0093 | 0.0121 | 65% |
| Ti–Cl | 2.490 | 1 | 0.0033 | 0.0036 | 0.0049 | 0.0065 | 0.0093 | 0.0121 | 65% |
| Ti–Cl | 2.566 | 1 | 0.0035 | 0.0039 | 0.0055 | 0.0074 | 0.0106 | 0.0139 | 59% |
| Ti–Cl | 2.566 | 1 | 0.0035 | 0.0039 | 0.0054 | 0.0073 | 0.0105 | 0.0137 | 59% |
| Ti–Cl | 2.569 | 1 | 0.0035 | 0.0039 | 0.0055 | 0.0074 | 0.0106 | 0.0139 | 59% |
| Ti–Cl | 2.571 | 1 | 0.0035 | 0.0039 | 0.0055 | 0.0075 | 0.0107 | 0.0140 | 59% |
| Ti–Cl | 2.652 | 1 | 0.0041 | 0.0047 | 0.0070 | 0.0097 | 0.0140 | 0.0184 | 48% |
| Ti–Cl | 2.671 | 1 | 0.0042 | 0.0050 | 0.0075 | 0.0105 | 0.0151 | 0.0199 | 45% |
| V–Cl | 2.463 | 1 | 0.0031 | 0.0033 | 0.0044 | 0.0059 | 0.0083 | 0.0108 | 69% |
| V–Cl | 2.466 | 1 | 0.0031 | 0.0034 | 0.0045 | 0.0060 | 0.0085 | 0.0111 | 70% |
| V–Cl | 2.470 | 1 | 0.0031 | 0.0034 | 0.0045 | 0.0060 | 0.0085 | 0.0111 | 69% |
| V–Cl | 2.471 | 1 | 0.0032 | 0.0034 | 0.0046 | 0.0061 | 0.0087 | 0.0114 | 69% |

Where a shell is narrow, a measurement sees its thermal σ² and the static variance of its lengths added together. By kind, and split at any gap of over 0.2 Å, these are:

| Pair | Contacts in the primitive cell | Mean length (Å) | Static variance (Å²) | Thermal σ² at 20 K (Å²) | At 300 K | Range of lengths (Å) | Range of σ² at 300 K |
| --- | --- | --- | --- | --- | --- | --- | --- |
| P–S | 6 | 2.149 | 0.0012 | 0.0025 | 0.0033 | 2.114 to 2.205 | 0.0030 to 0.0037 |
| S–S | 8 | 2.042 | 0.0001 | 0.0019 | 0.0022 | 2.032 to 2.054 | 0.0022 to 0.0023 |
| Ti–S | 42 | 2.477 | 0.0075 | 0.0029 | 0.0051 | 2.333 to 2.686 | 0.0038 to 0.0089 |
| V–S | 8 | 2.504 | 0.0008 | 0.0031 | 0.0058 | 2.470 to 2.551 | 0.0049 to 0.0066 |
| Nb–S | 16 | 2.548 | 0.0021 | 0.0023 | 0.0040 | 2.476 to 2.618 | 0.0033 to 0.0047 |
| Ta–S | 16 | 2.527 | 0.0016 | 0.0021 | 0.0039 | 2.463 to 2.596 | 0.0030 to 0.0045 |
| Ti–Cl | 14 | 2.498 | 0.0104 | 0.0033 | 0.0066 | 2.349 to 2.671 | 0.0041 to 0.0105 |
| V–Cl | 4 | 2.468 | 0.0000 | 0.0031 | 0.0060 | 2.463 to 2.471 | 0.0059 to 0.0061 |

#### Pair distribution

Every pair within 13.5 Å adds a Gaussian of variance σ² at its distance. With ρᵢⱼ(r) the pairs of two elements per Å and per atom, each counted from both of its atoms, ρ the atoms per Å³ and w an element's weight, G(r) = Σ wᵢ·wⱼ·ρᵢⱼ(r)/(⟨w⟩²·r) − 4πr·ρ. Here ρ = 1/19.616. For X-rays w is taken as the atomic number, and for neutrons it is the natural element's scattering length in pymatgen's table. That length is negative for Ti and V, whose pairs with the other elements give negative peaks. At 300 K, in 1/Å²:

| r (Å) | X-rays | neutrons |
| --- | --- | --- |
| 1.20 | −0.77 | −0.77 |
| 1.30 | −0.83 | −0.83 |
| 1.40 | −0.90 | −0.90 |
| 1.50 | −0.96 | −0.96 |
| 1.60 | −1.03 | −1.03 |
| 1.70 | −1.09 | −1.09 |
| 1.80 | −1.15 | −1.15 |
| 1.90 | −1.21 | −1.20 |
| 2.00 | −0.74 | −0.56 |
| 2.10 | −0.71 | −0.18 |
| 2.20 | −1.09 | −0.95 |
| 2.30 | −0.50 | −2.94 |
| 2.40 | 2.05 | −4.11 |
| 2.50 | 6.75 | −1.42 |
| 2.60 | 3.13 | −0.94 |
| 2.70 | −0.75 | −2.03 |
| 2.80 | −1.63 | −1.74 |
| 2.90 | −1.59 | −0.88 |
| 3.00 | −1.19 | 0.16 |
| 3.10 | −0.69 | 1.02 |
| 3.20 | 0.08 | 2.75 |
| 3.30 | 1.14 | 5.04 |
| 3.40 | 2.06 | 6.49 |
| 3.50 | 1.23 | 5.78 |
| 3.60 | −0.40 | 3.12 |
| 3.70 | −0.92 | 0.85 |
| 3.80 | −0.78 | −0.36 |
| 3.90 | −0.50 | −1.10 |
| 4.00 | −0.10 | −1.72 |
| 4.10 | −0.01 | −2.19 |
| 4.20 | −0.38 | −2.58 |
| 4.30 | −0.11 | −2.77 |
| 4.40 | −0.40 | −2.56 |
| 4.50 | −0.57 | −1.49 |
| 4.60 | −0.37 | −0.33 |
| 4.70 | −0.16 | 0.42 |
| 4.80 | 0.01 | 1.35 |
| 4.90 | −0.39 | 1.19 |
| 5.00 | −1.07 | −0.30 |
| 5.10 | −1.31 | −1.64 |
| 5.20 | −1.03 | −2.14 |
| 5.30 | −0.42 | −2.16 |
| 5.40 | 0.39 | −2.02 |
| 5.50 | 0.83 | −1.38 |
| 5.60 | 0.79 | −0.85 |
| 5.70 | 0.65 | 0.11 |
| 5.80 | 0.71 | 2.17 |
| 5.90 | 0.80 | 3.53 |
| 6.00 | 0.51 | 2.78 |
| 6.10 | −0.01 | 1.27 |
| 6.20 | −0.01 | 0.44 |
| 6.30 | 0.40 | 0.32 |
| 6.40 | 0.39 | 0.44 |
| 6.50 | 0.16 | 0.65 |
| 6.60 | 0.23 | 1.20 |
| 6.70 | 0.24 | 1.48 |
| 6.80 | −0.13 | 0.81 |
| 6.90 | −0.57 | −0.54 |
| 7.00 | −0.55 | −1.32 |
| 7.10 | 0.03 | −1.20 |
| 7.20 | 0.62 | −1.08 |
| 7.30 | 0.33 | −1.32 |
| 7.40 | −0.47 | −1.27 |
| 7.50 | −0.80 | −0.28 |
| 7.60 | −0.69 | 0.65 |
| 7.70 | −0.84 | 0.48 |
| 7.80 | −1.29 | −0.27 |
| 7.90 | −1.58 | −0.91 |
| 8.00 | −1.55 | −1.49 |

#### Kinetic energies and isotopes

An atom's kinetic energy K is half of its share of every mode's energy, and its mean force constant is its mass times its mean square angular frequency. K exceeds the classical 3kT/2 by an amount that, when hot, goes as the force constant over the mass, so among one element's sites the stiffest draws the heavy isotopes most. Modes too soft to count elsewhere are given their classical energy here. For a nominal isotope one unit heavier than the element's mean mass m, whether or not it has one, ln β = (K/kT − 3/2)/(m + 1), to first order in the mass. For the first site below at 300 K that is (47.165/25.852 − 1.5)/(30.97 + 1) = 10.15×10⁻³. Between two phases at equilibrium the difference of their 1000 ln β is the vibrational part of the fractionation, per thousand. In the heaviest elements the nucleus's size matters more.

| Element | Atoms | Nearest neighbour (Å) | K at 20 K (meV) | K at 300 K | K at 600 K | Force constant (N/m) | 1000 ln β at 300 K | At 600 K |
| --- | --- | --- | --- | --- | --- | --- | --- | --- |
| P | 1 | 2.114 | 29.388 | 47.165 | 81.953 | 220 | 10.15 | 2.66 |
| P | 1 | 2.121 | 29.270 | 47.067 | 81.898 | 217 | 10.03 | 2.63 |
| S | 1 | 2.047 | 25.066 | 45.336 | 81.006 | 179 | 7.67 | 2.02 |
| S | 1 | 2.054 | 24.891 | 45.203 | 80.933 | 175 | 7.52 | 1.98 |
| S | 1 | 2.478 | 27.972 | 45.655 | 81.101 | 182 | 8.05 | 2.07 |
| S | 1 | 2.483 | 27.853 | 45.566 | 81.053 | 180 | 7.94 | 2.05 |
| S | 1 | 2.047 | 25.298 | 45.404 | 81.041 | 180 | 7.75 | 2.04 |
| S | 1 | 2.054 | 25.185 | 45.271 | 80.965 | 176 | 7.60 | 1.99 |
| S | 1 | 2.361 | 25.176 | 44.609 | 80.559 | 154 | 6.82 | 1.76 |
| S | 1 | 2.135 | 24.462 | 44.482 | 80.504 | 152 | 6.67 | 1.72 |
| S | 1 | 2.047 | 24.892 | 45.257 | 80.964 | 176 | 7.58 | 1.99 |
| S | 1 | 2.032 | 25.190 | 45.426 | 81.062 | 182 | 7.78 | 2.05 |
| S | 1 | 2.491 | 28.719 | 45.985 | 81.275 | 191 | 8.43 | 2.18 |
| S | 1 | 2.189 | 27.635 | 45.737 | 81.157 | 185 | 8.14 | 2.11 |
| S | 1 | 2.047 | 25.401 | 45.429 | 81.053 | 181 | 7.78 | 2.05 |
| S | 1 | 2.032 | 25.089 | 45.347 | 81.018 | 179 | 7.69 | 2.03 |
| S | 1 | 2.333 | 23.720 | 44.157 | 80.329 | 142 | 6.29 | 1.62 |
| S | 1 | 2.114 | 23.730 | 44.279 | 80.406 | 147 | 6.44 | 1.67 |
| S | 1 | 2.038 | 24.039 | 45.014 | 80.844 | 170 | 7.30 | 1.92 |
| S | 1 | 2.032 | 26.629 | 46.063 | 81.392 | 199 | 8.52 | 2.24 |
| S | 1 | 2.468 | 27.448 | 45.446 | 80.993 | 177 | 7.80 | 2.01 |
| S | 1 | 2.470 | 28.496 | 45.924 | 81.244 | 190 | 8.36 | 2.16 |
| S | 1 | 2.038 | 24.382 | 45.111 | 80.894 | 173 | 7.41 | 1.95 |
| S | 1 | 2.032 | 26.988 | 46.167 | 81.444 | 201 | 8.65 | 2.27 |
| S | 1 | 2.336 | 23.604 | 44.089 | 80.293 | 141 | 6.21 | 1.60 |
| S | 1 | 2.130 | 24.881 | 44.642 | 80.589 | 156 | 6.86 | 1.77 |
| S | 1 | 2.039 | 24.079 | 45.025 | 80.850 | 171 | 7.31 | 1.93 |
| S | 1 | 2.044 | 26.116 | 45.709 | 81.200 | 189 | 8.11 | 2.13 |
| S | 1 | 2.463 | 27.446 | 45.455 | 80.998 | 177 | 7.81 | 2.01 |
| S | 1 | 2.205 | 28.591 | 46.101 | 81.345 | 195 | 8.57 | 2.22 |
| S | 1 | 2.039 | 24.203 | 45.047 | 80.860 | 171 | 7.33 | 1.93 |
| S | 1 | 2.044 | 26.226 | 45.722 | 81.205 | 189 | 8.12 | 2.13 |
| S | 1 | 2.334 | 23.850 | 44.212 | 80.358 | 144 | 6.36 | 1.64 |
| S | 1 | 2.121 | 24.572 | 44.566 | 80.552 | 154 | 6.77 | 1.75 |
| Cl | 1 | 2.566 | 18.327 | 41.811 | 79.095 | 87 | 3.22 | 0.82 |
| Cl | 1 | 2.379 | 18.490 | 42.049 | 79.222 | 94 | 3.47 | 0.88 |
| Cl | 1 | 2.472 | 17.782 | 41.708 | 79.043 | 84 | 3.11 | 0.79 |
| Cl | 1 | 2.374 | 18.394 | 42.027 | 79.211 | 94 | 3.45 | 0.88 |
| Cl | 1 | 2.569 | 18.441 | 41.840 | 79.109 | 88 | 3.25 | 0.82 |
| Cl | 1 | 2.349 | 18.594 | 42.140 | 79.271 | 97 | 3.57 | 0.91 |
| Cl | 1 | 2.464 | 17.836 | 41.732 | 79.056 | 85 | 3.13 | 0.80 |
| Cl | 1 | 2.363 | 18.645 | 42.131 | 79.265 | 97 | 3.56 | 0.91 |
| Ti | 1 | 2.477 | 22.971 | 43.920 | 80.203 | 203 | 4.07 | 1.05 |
| Ti | 1 | 2.336 | 22.115 | 43.685 | 80.085 | 194 | 3.88 | 1.00 |
| Ti | 1 | 2.434 | 24.558 | 44.548 | 80.533 | 228 | 4.57 | 1.18 |
| Ti | 1 | 2.333 | 22.307 | 43.761 | 80.125 | 197 | 3.94 | 1.02 |
| Ti | 1 | 2.471 | 22.951 | 43.925 | 80.206 | 203 | 4.07 | 1.05 |
| Ti | 1 | 2.334 | 21.965 | 43.645 | 80.065 | 192 | 3.85 | 0.99 |
| Ti | 1 | 2.463 | 24.260 | 44.394 | 80.451 | 222 | 4.45 | 1.15 |
| Ti | 1 | 2.334 | 21.931 | 43.633 | 80.059 | 192 | 3.84 | 0.99 |
| V | 1 | 2.470 | 19.346 | 42.391 | 79.400 | 150 | 2.69 | 0.69 |
| V | 1 | 2.463 | 19.734 | 42.548 | 79.482 | 157 | 2.81 | 0.72 |
| Nb | 1 | 2.476 | 20.518 | 43.135 | 79.798 | 333 | 1.79 | 0.46 |
| Nb | 1 | 2.499 | 19.866 | 42.938 | 79.695 | 318 | 1.71 | 0.44 |
| Ta | 1 | 2.479 | 13.412 | 40.869 | 78.623 | 308 | 0.44 | 0.11 |
| Ta | 1 | 2.463 | 13.522 | 40.949 | 78.666 | 321 | 0.46 | 0.12 |

### Limits

The motion is harmonic, so the peaks are symmetric. These values have no error bar of their own. The potential has no spins, so magnetic order, its heat capacity and its coupling to the lattice are left out. No separate long-range electric term is added to the phonons, so the splitting of longitudinal from transverse optical modes is missing at Γ and rough near it.

